# Simulated properties of SrVPo3, polymorph S27

The nominal charges in SrVPo3 are Sr +2, V +4 and Po -2. A structure search gave the polymorphs and their orderings their names. PET-MAD and PET-OMat are open learned potentials, and are named wherever they're used. Our DFT code, like VASP, is a plane-wave DFT code. These logs supplement a report on the compound, whose other calculations supply the inputs that aren't derived here.

S27, an ordered state, as partly relaxed in r²SCAN+rVV10 with no U, in fractional coordinates:
P1; a 6.853, b 7.092, c 14.575, α 104.0, β 90.5, γ 92.2
Sr 0.773 0.059 0.109
Sr 0.265 0.940 0.872
Sr 0.278 0.562 0.120
Sr 0.762 0.433 0.854
V 0.762 0.640 0.293
V 0.815 0.605 0.489
V 0.661 0.892 0.494
V 0.751 0.836 0.670
Po 0.587 0.455 0.622
Po 0.591 0.020 0.329
Po 0.389 0.989 0.640
Po 0.765 0.940 0.872
Po 0.436 0.549 0.380
Po 0.060 0.841 0.402
Po 0.107 0.645 0.635
Po 0.272 0.056 0.110
Po 0.934 0.310 0.335
Po 0.909 0.172 0.621
Po 0.776 0.555 0.097
Po 0.261 0.448 0.884
Sr has 6 or 7 Po at 3.34–3.95 Å; V has 5 Po at 2.71–3.04 Å; V–V contacts of 2.32–2.79 Å; Po–Po contacts of 3.04–3.05 Å.
By those neighbours, the Sr polyhedra share corners and edges with one another and form sheets; the V polyhedra share edges and faces with one another and form isolated groups. All the bonds between cations and anions together form a three-dimensional network.

A calculation below may use another cell or other axes, or relax the structure again.

## Magnetism of SrVPo3, polymorph S27

These runs look for the magnetic ground state. They fix a Hubbard U, try several fillings of the open shells, and go on to compare spin orders where there are any to compare.

Starting structure, polymorph S27, from a relaxation in r²SCAN+rVV10 that didn't meet its tolerances
atoms  volume (Å³ an atom)
20     34.342

Our DFT code, linear response in r²SCAN+U, polymorph S27, in a first state, with U in = V 4.0 eV, cell repeated 1×1×1
Crystal: 20 atoms, lattice volume = 686.847 Å³
V (atom 0 and its equivalents): n₀ = 3.7574, χ₀ = -0.3207 eV⁻¹, χ = -0.1394 eV⁻¹, U = 4.049 eV
V (atom 1 and its equivalents): n₀ = 3.8401, χ₀ = -0.3479 eV⁻¹, χ = -0.1449 eV⁻¹, U = 4.068 eV
V (atom 2 and its equivalents): n₀ = 3.8174, χ₀ = -0.3347 eV⁻¹, χ = -0.1441 eV⁻¹, U = 3.993 eV
V (atom 3 and its equivalents): n₀ = 3.6946, χ₀ = -0.3712 eV⁻¹, χ = -0.1434 eV⁻¹, U = 4.286 eV

Our DFT code, linear response in r²SCAN+U, polymorph S27, in the lowest state of the search below, with U in = V 4.1 eV, cell repeated 1×1×1
Crystal: 20 atoms, lattice volume = 686.847 Å³
V (atom 0 and its equivalents): n₀ = 3.7104, χ₀ = -0.4019 eV⁻¹, χ = -0.1479 eV⁻¹, U = 4.277 eV
V (atom 1 and its equivalents): n₀ = 3.8474, χ₀ = -0.3585 eV⁻¹, χ = -0.1430 eV⁻¹, U = 4.253 eV
V (atom 2 and its equivalents): n₀ = 3.8214, χ₀ = -0.3177 eV⁻¹, χ = -0.1401 eV⁻¹, U = 4.037 eV
V (atom 3 and its equivalents): n₀ = 3.8089, χ₀ = -0.2907 eV⁻¹, χ = -0.1353 eV⁻¹, U = 3.959 eV



Occupation-matrix control in r²SCAN+U, polymorph S27, V with 1 electrons: 5 of 5 starts converged (the shell has 5 high-spin fillings), and the lowest 5 are listed. Heights are counted from the state that the search began with, which lies below them all
start            above lowest (eV an ion)  gap (eV)  moments (μB)
↑ xz, ↓ none     0.0010                    0.00      V |m| 2.51 to 2.61
↑ x2-y2, ↓ none  0.0010                    0.00      V |m| 2.51 to 2.61
↑ xy, ↓ none     0.0107                    0.00      V |m| 2.49 to 2.68 Po |m| 0.01 to 0.19
↑ z2, ↓ none     0.0107                    0.00      V |m| 2.49 to 2.68 Po |m| 0.01 to 0.19
↑ yz, ↓ none     0.0428                    0.00      V |m| 2.46 to 2.81 Po |m| 0.02 to 0.11

The routes to the ground state at that U, polymorph S27. Each is named for its start, which the run is free to leave. The fillings tried have the nominal charge's count of electrons, or one within an electron of it. Where none of them beat the state that the search began with, an element's lowest filling is that state's
route                          E (eV)         gap (eV)  moments (μB)
lowest of all                  -228750.30176  0.0       V +2.47,+2.49,-2.22,+2.88 Po |m| 0.02 to 0.21
each element's lowest filling  -228749.84829  0.0       V +2.63,+2.56,+2.59,+2.89 Po |m| 0.00 to 0.10
Our code's search              -228750.30176  0.0       V +2.47,+2.49,-2.22,+2.88 Po |m| 0.02 to 0.21
U-ramping                      not converged            none

Unlike fillings after relaxation of the cell and atoms in r²SCAN+U+D4, polymorph S27. The spin orders are calculated on filling 2
state                      atoms  volume (Å³ an atom)  space group  E (eV)         gap (eV)  moments (μB)
filling 1 (stopped short)  20     34.342               P1           -228757.61827  0.0       V +2.44,+2.52,+2.55,+2.89 Po |m| 0.01 to 0.22
filling 2 (stopped short)  20     36.778               P1           -228760.28937  0.313     V +2.80,+2.83,+2.83,+2.77

The primitive cell to which the supercells and wavevectors below refer, and its spins, polymorph S27
a =   6.9173  -0.0012   0.0171  (Å; length 6.917)
b =  -0.2741   7.0190  -0.0379  (Å; length 7.024)
c =  -0.1037  -3.5660  15.1684  (Å; length 15.582)
element  fractional position   moment (μB)
V        0.7624 0.6488 0.2826  +2.80
V        0.9107 0.5872 0.4927  +2.83
V        0.6043 0.9317 0.4937  +2.83
V        0.7539 0.8455 0.6939  +2.77

The order that is called the lowest from here on, polymorph S27
uudu in 100/010/001

The lowest order after its own relaxation in r²SCAN+U+D4, polymorph S27
state                         atoms  volume (Å³ an atom)  space group  E (eV)        gap (eV)  moments (μB)
lowest order (stopped short)  20     36.901               P1           -228760.6977  0.545     V +2.79,+2.82,-2.82,+2.78



Our DFT code, the lowest of the runs with spin–orbit coupling, polymorph S27. Fully relativistic potentials give this energy a zero of its own.
r²SCAN+U gives a shell that isn't half full too little orbital moment, in an f shell by several times, so its orbital and total moments here are unreliable
Magnetization: |M| = 6.0228 μB,  M = (+4.9589, +3.4177, +0.0499) μB
E sigma→0 (E₀):  -227992.169267 eV
--- Hubbard shell moments (per corrected site; Tr N in electrons; μ in μ_B) ---
  shell 0 (V): Tr N=3.5575  μ_S=(+2.5143, +1.7473, +0.0298)  μ_L=(+0.0909, +0.0082, +0.0013)  μ=(+2.6051, +1.7555, +0.0312)
  shell 1 (V): Tr N=3.5304  μ_S=(+2.5430, +1.7652, +0.0263)  μ_L=(+0.0036, -0.0034, +0.0078)  μ=(+2.5466, +1.7618, +0.0341)
  shell 2 (V): Tr N=3.5190  μ_S=(-2.5313, -1.7596, -0.0318)  μ_L=(-0.0434, -0.0246, +0.0006)  μ=(-2.5747, -1.7842, -0.0313)
  shell 3 (V): Tr N=3.5907  μ_S=(+2.5190, +1.7507, +0.0306)  μ_L=(+0.0307, +0.0759, +0.0009)  μ=(+2.5497, +1.8266, +0.0315)

Our DFT code, high-frequency dielectric response in HSE06, polymorph S27
The run gave no tensor, so it sets no share of exact exchange, and the final method is HSE06+D4.

On the structure relaxed in HSE06+D4, polymorph S27 (20 atoms, P1, 33.366 Å³ an atom). The gaps are between the points of a coarse k-mesh, and so are upper limits
method and order          E (eV)         gap (eV)  net moment (μB)  moments (μB)
HSE06+D4, lowest order    -228608.38656  0.807     6.0              V +2.63,+2.56,-2.61,+2.66
HSE06+D4, parallel spins  -228608.16309  0.828     12.0             V +2.63,+2.64,+2.68,+2.65

The lowest order's own cell after that relaxation, and its moments over 0.3 μB, polymorph S27
a =   6.7830   0.0270   0.0552  (Å; length 6.783)
b =  -0.2405   6.7791  -0.1268  (Å; length 6.785)
c =  -0.0320  -3.6386  14.5770  (Å; length 15.024)
element  fractional position   moment (μB)
V        0.7951 0.6517 0.2863  +2.63
V        0.8122 0.6556 0.4890  +2.56
V        0.5079 0.9510 0.4969  -2.61
V        0.7047 0.7960 0.6893  +2.66

### Limits

An order is the lowest only among the collinear ones that were tried, and on the one state of the open shells that they started from. Any temperature is for classical spins with fitted couplings. For an open f shell that isn't half filled, those leave out the shell's large anisotropy, and the temperature is no prediction.

## Thermal expansion and heat capacity of polymorph S27

The potential here is PET-MAD (pet-mad-s v1.6.0), an open one that learned r²SCAN and covers these elements. It has no spin–orbit coupling, and no bar covers that. Po is given a mass of 208.98, and the heat and damage of radioactive decay are left out.

A harmonic crystal doesn't expand. A real one does because its frequencies change with strain, so that straining it can lower the phonons' free energy at the cost of some elastic energy. Two routes are taken. The first expands to first order about the static structure, which gives every direction. The second finds the least of the free energy over several volumes, which also gives the bulk modulus against temperature, but it keeps the static shape of the cell at each volume. Neither includes the change of frequency that the phonons' own amplitudes bring.

### Polymorph S27

The structure (P1, 20 atoms) was taken from DFT and relaxed again in PET-MAD, since phonons need a structure at rest in the forces that are used. Its volume went from 34.342 to 33.598 Å³ per atom, a change of −2.2%, and the furthest that an atom moved within the cell was 0.258 Å. The conventional cell is then a = 6.862, b = 7.042 and c = 14.346 Å, with α = 104.0°, β = 89.2° and γ = 92.5°.

The force constants come from moving each of the 20 atoms of the primitive cell by ±0.02 Å along three axes, in a supercell of 180 atoms whose shortest repeat is 18.9 Å. On a mesh of 12×12×6 wave vectors, which avoids Γ, the frequencies reach 11.06 THz and average 2.89 THz. The lowest is 0.12 THz, so none is imaginary.

The mesh's modes are spread as follows, per atom of the crystal. Each mode is divided among the elements by their shares of its kinetic energy.

| Frequency (THz) | All | V | Sr | Po |
| --- | --- | --- | --- | --- |
| 0.00 to 0.37 | 0.0074 | 0.0005 | 0.0008 | 0.0061 |
| 0.37 to 0.74 | 0.0958 | 0.0051 | 0.0071 | 0.0836 |
| 0.74 to 1.11 | 0.2345 | 0.0107 | 0.0280 | 0.1958 |
| 1.11 to 1.47 | 0.2987 | 0.0098 | 0.0468 | 0.2422 |
| 1.47 to 1.84 | 0.3821 | 0.0089 | 0.0511 | 0.3220 |
| 1.84 to 2.21 | 0.3821 | 0.0135 | 0.0615 | 0.3070 |
| 2.21 to 2.58 | 0.3331 | 0.0113 | 0.0837 | 0.2381 |
| 2.58 to 2.95 | 0.2677 | 0.0061 | 0.0969 | 0.1647 |
| 2.95 to 3.32 | 0.2786 | 0.0360 | 0.1253 | 0.1173 |
| 3.32 to 3.69 | 0.1459 | 0.0050 | 0.0742 | 0.0668 |
| 3.69 to 4.05 | 0.0241 | 0.0005 | 0.0193 | 0.0043 |
| 4.42 to 4.79 | 0.0266 | 0.0222 | 0.0014 | 0.0030 |
| 4.79 to 5.16 | 0.0734 | 0.0607 | 0.0027 | 0.0100 |
| 5.16 to 5.53 | 0.0363 | 0.0326 | 0.0001 | 0.0037 |
| 5.53 to 5.90 | 0.1221 | 0.1121 | 0.0002 | 0.0099 |
| 5.90 to 6.27 | 0.0929 | 0.0838 | 0.0003 | 0.0088 |
| 6.27 to 6.64 | 0.0486 | 0.0440 | 0.0001 | 0.0046 |
| 7.37 to 7.74 | 0.0500 | 0.0431 | 0.0001 | 0.0068 |
| 7.74 to 8.11 | 0.0500 | 0.0443 | 0.0004 | 0.0052 |
| 10.69 to 11.06 | 0.0500 | 0.0498 | 0.0000 | 0.0002 |

#### Heat capacity and entropy

With x = hν/kT, a mode adds k·x²eˣ/(eˣ − 1)² to the heat capacity, k[x/(eˣ − 1) − ln(1 − e⁻ˣ)] to the entropy, and hν/2 + kT ln(1 − e⁻ˣ) to the free energy. These are averaged over the mesh, and given per atom. The mean square frequency is 12.31 THz², which corresponds to a Debye temperature of (h/k)·√(5⟨ν²⟩/3) = 217 K.

| T (K) | Free energy (meV) | Energy (meV) | Entropy (k) | Cv (k) | Cv (J/(g K)) |
| --- | --- | --- | --- | --- | --- |
| 0 | 17.91 | 17.91 | 0.0000 | 0.0000 | 0.0000 |
| 30 | 17.36 | 19.03 | 0.6470 | 1.1363 | 0.0617 |
| 40 | 16.64 | 20.19 | 1.0299 | 1.5252 | 0.0828 |
| 50 | 15.59 | 21.63 | 1.4028 | 1.8127 | 0.0984 |
| 75 | 11.65 | 26.07 | 2.2323 | 2.2600 | 0.1227 |
| 100 | 6.07 | 31.23 | 2.9190 | 2.5029 | 0.1359 |
| 125 | −0.85 | 36.79 | 3.4942 | 2.6470 | 0.1438 |
| 150 | −8.92 | 42.60 | 3.9855 | 2.7383 | 0.1487 |
| 200 | −27.90 | 54.64 | 4.7892 | 2.8416 | 0.1543 |
| 250 | −49.96 | 67.01 | 5.4296 | 2.8947 | 0.1572 |
| 300 | −74.53 | 79.56 | 5.9603 | 2.9253 | 0.1589 |
| 350 | −101.21 | 92.20 | 6.4128 | 2.9444 | 0.1599 |
| 400 | −129.71 | 104.92 | 6.8068 | 2.9570 | 0.1606 |
| 450 | −159.80 | 117.68 | 7.1556 | 2.9658 | 0.1611 |
| 500 | −191.32 | 130.47 | 7.4685 | 2.9722 | 0.1614 |
| 600 | −258.08 | 156.13 | 8.0112 | 2.9806 | 0.1619 |
| 700 | −329.15 | 181.83 | 8.4710 | 2.9857 | 0.1621 |
| 800 | −403.91 | 207.58 | 8.8700 | 2.9890 | 0.1623 |
| 900 | −481.89 | 233.35 | 9.2221 | 2.9913 | 0.1624 |
| 1000 | −562.74 | 259.13 | 9.5374 | 2.9929 | 0.1625 |

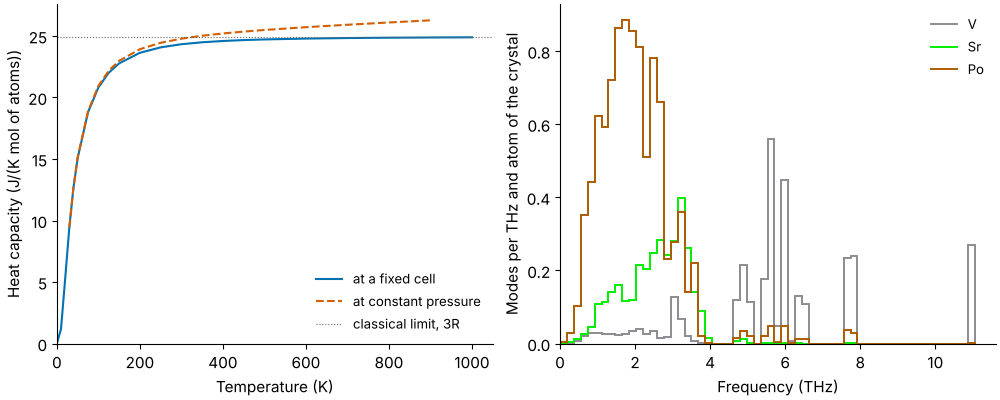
The lattice's heat capacity in S27 (left), and the density of the phonons from which it comes, divided among the elements by their shares of each mode's kinetic energy (right). The curve at constant pressure ends before the strain from warming passes 1.7% in the mean or 3% in one direction.

#### Stiffness

The cell was strained by ±0.6% in each of the six Voigt directions, with shears as engineering strains, and its atoms were relaxed each time. x, y and z are the Cartesian axes in which the conventional cell's unit vectors are a = (1.000, −0.003, 0.011), b = (−0.041, 0.999, 0.001), c = (0.002, −0.243, 0.970). Stresses are in GPa, and positive in tension.

| Strain | xx | yy | zz | yz | xz | xy | Energy (meV/atom) | Largest shift (Å) |
| --- | --- | --- | --- | --- | --- | --- | --- | --- |
| +xx | 0.343 | 0.082 | 0.055 | −0.001 | 0.003 | −0.011 | 0.219 | 0.015 |
| −xx | −0.373 | −0.088 | −0.057 | 0.001 | −0.003 | 0.009 | 0.231 | 0.015 |
| +yy | 0.083 | 0.353 | 0.063 | 0.001 | 0.000 | 0.013 | 0.225 | 0.011 |
| −yy | −0.087 | −0.380 | −0.063 | −0.001 | 0.000 | −0.014 | 0.236 | 0.011 |
| +zz | 0.053 | 0.061 | 0.319 | −0.003 | −0.004 | −0.008 | 0.204 | 0.020 |
| −zz | −0.059 | −0.064 | −0.354 | 0.003 | 0.004 | 0.008 | 0.219 | 0.018 |
| +yz | −0.001 | 0.002 | −0.004 | 0.048 | −0.012 | −0.001 | 0.030 | 0.011 |
| −yz | 0.000 | −0.001 | 0.002 | −0.046 | 0.012 | 0.001 | 0.029 | 0.011 |
| +xz | 0.002 | 0.000 | −0.006 | −0.012 | 0.055 | −0.001 | 0.035 | 0.012 |
| −xz | −0.004 | −0.001 | 0.002 | 0.013 | −0.055 | 0.001 | 0.034 | 0.012 |
| +xy | −0.011 | 0.012 | −0.008 | −0.001 | −0.001 | 0.085 | 0.054 | 0.008 |
| −xy | 0.009 | −0.015 | 0.008 | 0.001 | 0.001 | −0.085 | 0.054 | 0.008 |

Each column of the stiffness is the difference between two such stresses over 0.012. So C₁₁ = (0.343 − (−0.373))/0.012 = 59.7 GPa. Making the matrix symmetric and giving it the relaxed structure's symmetry changes no entry by more than 0.1 GPa.

| C (GPa) | xx | yy | zz | yz | xz | xy |
| --- | --- | --- | --- | --- | --- | --- |
| xx | 59.7 | 14.2 | 9.3 | −0.1 | 0.5 | −1.7 |
| yy | 14.2 | 61.1 | 10.4 | 0.2 | 0.1 | 2.2 |
| zz | 9.3 | 10.4 | 56.0 | −0.5 | −0.7 | −1.4 |
| yz | −0.1 | 0.2 | −0.5 | 7.9 | −2.0 | −0.2 |
| xz | 0.5 | 0.1 | −0.7 | −2.0 | 9.1 | −0.2 |
| xy | −1.7 | 2.2 | −1.4 | −0.2 | −0.2 | 14.2 |

Its least eigenvalue is 6.3 GPa, so it resists every strain. Its inverse is the compliance S, and one over the sum of S's upper left nine entries is the static bulk modulus under even pressure, 27.0 GPa.

#### Grüneisen parameters

The force constants were calculated again in each of the twelve strained cells. A mode with eigenvector e and angular frequency ω then has γᵢ = −⟨e|∂D/∂εᵢ|e⟩/(2ω²) = −∂ln ω/∂εᵢ, where D is the dynamical matrix, and its volume parameter is the mean of γ along x, y and z. The optical modes at Γ are these. Modes within 0.005 THz share their mean. No separate long-range electric term is added to the phonons, so the splitting of longitudinal from transverse optical modes is missing at Γ and rough near it.

| Mode | THz | Mostly | γ xx | γ yy | γ zz | γ volume |
| --- | --- | --- | --- | --- | --- | --- |
| 4 | 0.48 | Po 80% | 2.45 | −0.08 | −0.31 | 0.68 |
| 5 | 0.69 | Po 80% | 2.65 | 1.48 | 2.42 | 2.18 |
| 6 | 0.73 | Po 85% | 0.26 | 0.03 | 0.86 | 0.38 |
| 7 | 0.79 | Po 86% | 2.39 | 1.11 | 1.55 | 1.68 |
| 8 | 0.92 | Po 75% | 2.14 | 0.98 | 1.02 | 1.38 |
| 9 | 1.09 | Po 69% | 0.12 | 1.34 | −0.82 | 0.21 |
| 10 | 1.12 | Po 71% | 1.82 | 1.34 | 6.16 | 3.11 |
| 11 | 1.21 | Po 78% | 0.50 | 0.27 | 0.04 | 0.27 |
| 12 | 1.26 | Po 78% | 0.01 | 0.73 | 1.27 | 0.67 |
| 13 | 1.38 | Po 84% | 0.46 | −0.43 | 0.32 | 0.11 |
| 14 | 1.44 | Po 85% | 0.09 | 0.02 | 0.69 | 0.27 |
| 15 | 1.50 | Po 66% | −0.34 | 1.20 | −0.47 | 0.13 |
| 16 | 1.52 | Po 73% | 0.31 | 0.36 | 0.09 | 0.25 |
| 17 | 1.59 | Po 84% | 0.75 | 0.80 | 0.12 | 0.56 |
| 18 | 1.61 | Po 91% | −0.56 | −0.49 | 1.11 | 0.02 |
| 19 | 1.64 | Po 93% | 0.25 | 0.03 | 0.15 | 0.14 |
| 20 | 1.73 | Po 87% | 0.32 | 0.97 | 0.10 | 0.46 |
| 21 | 1.75 | Po 91% | 0.08 | −0.15 | 1.06 | 0.33 |
| 22 | 1.84 | Po 92% | 2.06 | 1.88 | 0.73 | 1.56 |
| 23 | 1.90 | Po 91% | 1.04 | −0.31 | 0.27 | 0.33 |
| 24 | 2.04 | Sr 58% | −0.34 | 10.00 | −0.56 | 3.03 |
| 25 | 2.05 | Po 91% | 1.22 | 1.66 | 2.28 | 1.72 |
| 26 | 2.14 | Po 74% | 0.29 | 0.42 | 1.33 | 0.68 |
| 27 | 2.17 | Po 84% | 1.60 | 2.97 | 0.01 | 1.53 |
| 28 | 2.23 | Po 84% | 0.87 | 1.16 | 1.19 | 1.07 |
| 29 | 2.24 | Po 68% | 0.40 | 4.83 | 0.06 | 1.76 |
| 30 | 2.27 | Po 84% | 0.88 | 3.29 | 0.17 | 1.45 |
| 31 | 2.39 | Po 81% | 1.12 | 1.30 | 0.84 | 1.09 |
| 32 | 2.40 | Po 79% | 1.20 | 1.62 | 0.63 | 1.15 |
| 33 | 2.48 | Po 96% | 2.25 | 1.21 | 0.03 | 1.17 |
| 34 | 2.53 | Sr 60% | 5.32 | 3.25 | −0.93 | 2.55 |
| 35 | 2.60 | Po 92% | 0.28 | 2.90 | 0.18 | 1.12 |
| 36 | 2.63 | Po 95% | 0.75 | 0.77 | 1.95 | 1.15 |
| 37 | 2.71 | Po 84% | −0.13 | 0.29 | 1.47 | 0.54 |
| 38 | 2.74 | Sr 62% | 3.35 | 3.71 | 0.42 | 2.49 |
| 39 | 2.82 | Sr 67% | 1.28 | 5.61 | −0.16 | 2.24 |
| 40 | 2.88 | Po 62% | 0.85 | 1.17 | 2.14 | 1.39 |
| 41 | 2.90 | Sr 59% | 6.31 | 0.41 | 0.11 | 2.28 |
| 42 | 2.99 | Sr 59% | −0.77 | −0.78 | 1.16 | −0.13 |
| 43 | 3.12 | V 61% | −0.39 | 0.37 | 0.58 | 0.19 |
| 44 | 3.24 | Sr 69% | 5.96 | 0.09 | −0.60 | 1.82 |
| 45 | 3.26 | Po 80% | 1.38 | 1.23 | 0.82 | 1.15 |
| 46 | 3.30 | Sr 71% | 6.71 | 0.03 | 0.28 | 2.34 |
| 47 | 3.34 | Sr 64% | −0.34 | 0.12 | 5.15 | 1.64 |
| 48 | 3.44 | Sr 55% | 0.49 | 0.20 | 3.46 | 1.38 |
| 49 | 3.61 | Po 79% | 0.48 | −0.08 | 1.31 | 0.57 |
| 50 | 4.73 | V 89% | −1.19 | −1.02 | 2.81 | 0.20 |
| 51 | 5.15 | V 86% | 0.40 | 2.04 | 0.07 | 0.84 |
| 52 | 5.58 | V 94% | −0.52 | −0.45 | −0.84 | −0.60 |
| 53 | 5.61 | V 91% | 0.50 | 0.02 | −0.55 | −0.01 |
| 54 | 5.72 | V 86% | 1.61 | 0.87 | −0.30 | 0.73 |
| 55 | 5.92 | V 91% | 0.14 | 0.11 | 0.58 | 0.27 |
| 56 | 5.98 | V 90% | 0.06 | −0.29 | 0.81 | 0.19 |
| 57 | 6.52 | V 91% | 0.61 | 1.91 | −0.63 | 0.63 |
| 58 | 7.63 | V 85% | 0.34 | −0.31 | 0.07 | 0.03 |
| 59 | 7.86 | V 90% | 0.83 | 0.51 | 1.42 | 0.92 |
| 60 | 11.05 | V 100% | 0.22 | 0.87 | −0.27 | 0.27 |

Over the whole mesh, with the branches numbered by frequency at each wave vector:

| Branch | Range (THz) | Mean γ | Its standard deviation | Heat capacity at 300 K (k) | Mostly |
| --- | --- | --- | --- | --- | --- |
| 1 | 0.12 to 0.72 | 2.54 | 1.27 | 0.999 | Po 89% |
| 2 | 0.15 to 0.91 | 2.23 | 0.81 | 0.999 | Po 87% |
| 3 | 0.24 to 0.96 | 1.43 | 0.70 | 0.999 | Po 86% |
| 4 | 0.47 to 1.02 | 1.25 | 0.75 | 0.998 | Po 85% |
| 5 | 0.60 to 1.07 | 1.54 | 0.76 | 0.998 | Po 84% |
| 6 | 0.75 to 1.15 | 1.89 | 0.59 | 0.998 | Po 80% |
| 7 | 0.81 to 1.28 | 1.42 | 0.67 | 0.997 | Po 82% |
| 8 | 0.94 to 1.31 | 1.32 | 0.51 | 0.997 | Po 81% |
| 9 | 1.01 to 1.39 | 1.31 | 0.48 | 0.997 | Po 81% |
| 10 | 1.07 to 1.47 | 1.19 | 0.47 | 0.996 | Po 80% |
| 11 | 1.22 to 1.55 | 1.11 | 0.49 | 0.996 | Po 79% |
| 12 | 1.25 to 1.57 | 1.02 | 0.35 | 0.996 | Po 80% |
| 13 | 1.36 to 1.63 | 0.96 | 0.39 | 0.995 | Po 82% |
| 14 | 1.41 to 1.69 | 0.92 | 0.43 | 0.995 | Po 80% |
| 15 | 1.46 to 1.71 | 0.97 | 0.35 | 0.995 | Po 82% |
| 16 | 1.50 to 1.75 | 0.99 | 0.41 | 0.995 | Po 83% |
| 17 | 1.53 to 1.79 | 0.87 | 0.33 | 0.994 | Po 84% |
| 18 | 1.58 to 1.84 | 0.98 | 0.42 | 0.994 | Po 86% |
| 19 | 1.63 to 1.86 | 0.95 | 0.42 | 0.994 | Po 87% |
| 20 | 1.66 to 1.90 | 1.03 | 0.38 | 0.993 | Po 86% |
| 21 | 1.74 to 1.93 | 1.02 | 0.44 | 0.993 | Po 85% |
| 22 | 1.79 to 1.96 | 1.03 | 0.30 | 0.992 | Po 86% |
| 23 | 1.85 to 2.04 | 1.04 | 0.45 | 0.992 | Po 84% |
| 24 | 1.90 to 2.07 | 1.03 | 0.46 | 0.992 | Po 85% |
| 25 | 1.96 to 2.12 | 1.16 | 0.52 | 0.991 | Po 82% |
| 26 | 2.05 to 2.17 | 1.32 | 0.50 | 0.991 | Po 71% |
| 27 | 2.09 to 2.20 | 1.23 | 0.33 | 0.990 | Po 77% |
| 28 | 2.14 to 2.26 | 1.21 | 0.43 | 0.990 | Po 76% |
| 29 | 2.18 to 2.33 | 1.37 | 0.39 | 0.989 | Po 71% |
| 30 | 2.22 to 2.39 | 1.29 | 0.33 | 0.989 | Po 71% |
| 31 | 2.29 to 2.46 | 1.05 | 0.36 | 0.988 | Po 70% |
| 32 | 2.36 to 2.54 | 1.31 | 0.32 | 0.987 | Po 69% |
| 33 | 2.43 to 2.57 | 1.23 | 0.23 | 0.987 | Po 79% |
| 34 | 2.46 to 2.58 | 1.40 | 0.41 | 0.987 | Po 69% |
| 35 | 2.49 to 2.63 | 1.13 | 0.34 | 0.986 | Po 74% |
| 36 | 2.54 to 2.67 | 1.20 | 0.45 | 0.985 | Po 71% |
| 37 | 2.57 to 2.73 | 0.85 | 0.36 | 0.985 | Po 73% |
| 38 | 2.65 to 2.76 | 1.07 | 0.31 | 0.984 | Po 66% |
| 39 | 2.74 to 2.84 | 1.39 | 0.62 | 0.984 | Sr 55% |
| 40 | 2.86 to 3.05 | 1.39 | 0.48 | 0.982 | Po 48% |
| 41 | 2.89 to 3.08 | 1.27 | 0.45 | 0.981 | Po 49% |
| 42 | 2.99 to 3.13 | 0.68 | 0.43 | 0.980 | Sr 39% |
| 43 | 3.07 to 3.18 | 0.90 | 0.41 | 0.979 | Sr 40% |
| 44 | 3.13 to 3.24 | 1.24 | 0.30 | 0.979 | Sr 49% |
| 45 | 3.20 to 3.30 | 1.38 | 0.30 | 0.978 | Sr 47% |
| 46 | 3.26 to 3.47 | 1.41 | 0.54 | 0.977 | Sr 59% |
| 47 | 3.33 to 3.59 | 1.35 | 0.50 | 0.975 | Sr 64% |
| 48 | 3.44 to 3.63 | 0.81 | 0.27 | 0.974 | Po 62% |
| 49 | 3.54 to 3.91 | 0.84 | 0.12 | 0.971 | Sr 60% |
| 50 | 4.74 to 4.84 | 0.33 | 0.26 | 0.952 | V 83% |
| 51 | 4.81 to 5.15 | 0.85 | 0.18 | 0.949 | V 83% |
| 52 | 5.40 to 5.58 | 0.13 | 0.40 | 0.938 | V 91% |
| 53 | 5.52 to 5.62 | 0.02 | 0.32 | 0.936 | V 92% |
| 54 | 5.59 to 5.72 | −0.06 | 0.47 | 0.935 | V 91% |
| 55 | 5.88 to 5.92 | 0.43 | 0.10 | 0.929 | V 91% |
| 56 | 5.97 to 6.08 | 0.21 | 0.05 | 0.926 | V 90% |
| 57 | 6.25 to 6.52 | 0.63 | 0.04 | 0.917 | V 91% |
| 58 | 7.63 to 7.71 | 0.17 | 0.08 | 0.883 | V 86% |
| 59 | 7.79 to 7.86 | 0.89 | 0.04 | 0.879 | V 89% |
| 60 | 10.93 to 11.06 | 0.25 | 0.01 | 0.778 | V 100% |

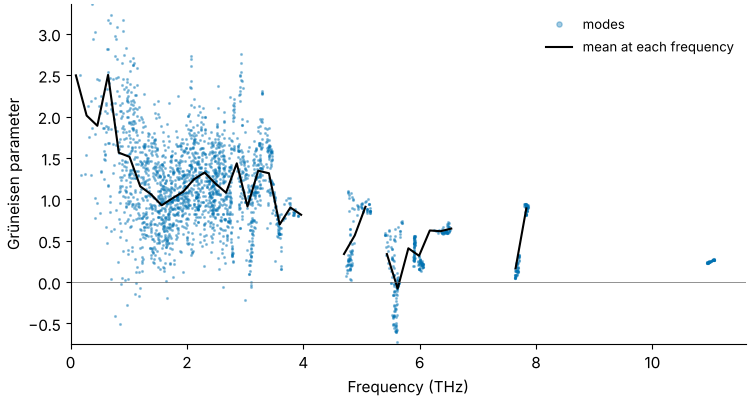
The volume Grüneisen parameters of 2,500 modes of S27 picked at random from the mesh, of which 19 lie outside the plot. A positive one softens as the crystal swells. Modes with a negative one hold 2.9% of the heat capacity at 300 K.

#### Expansion to first order

Warming at a fixed cell builds up a thermal pressure, positive in compression, whose slope with temperature is Σ c·γᵢ/V over the modes, where c is a mode's heat capacity. Letting the cell yield turns that into α = S·Σ c·γ/V. At 300 K, Cv = 2.9253 k per atom and V = 33.598 Å³ per atom, so Cv/V = 1.2021 MPa/K.

| Direction | γ, weighted by heat capacity | Thermal pressure's slope (MPa/K) | α (10⁻⁶/K) |
| --- | --- | --- | --- |
| xx | 1.244 | 1.496 | 19.12 |
| yy | 1.333 | 1.602 | 21.03 |
| zz | 0.623 | 0.749 | 5.75 |
| yz | −0.194 | −0.233 | −32.36 |
| xz | −0.025 | −0.029 | −11.14 |
| xy | −0.020 | −0.024 | −2.77 |

The first three add up to a volume coefficient of 45.9×10⁻⁶/K, and the shears are engineering strains. The tensor's principal values are −5.7, 20.0, 31.6×10⁻⁶/K. Zero-point motion alone swells the static cell by 0.25% in volume. The heat capacity at constant pressure adds T·V·α·C·α, which is 0.0544 k per atom at 300 K.

| T (K) | γ = αBV/Cv | α along a (10⁻⁶/K) | along b | along c | α volume | Volume over the static one (%) | Cp (J/(K mol of atoms)) |
| --- | --- | --- | --- | --- | --- | --- | --- |
| 30 | 1.235 | 8.32 | 10.51 | 7.21 | 21.33 | 0.281 | 9.458 |
| 40 | 1.196 | 11.00 | 13.67 | 8.77 | 27.71 | 0.306 | 12.704 |
| 50 | 1.168 | 12.94 | 15.69 | 9.95 | 32.18 | 0.336 | 15.110 |
| 75 | 1.120 | 15.71 | 18.28 | 11.78 | 38.45 | 0.425 | 18.872 |
| 100 | 1.090 | 17.03 | 19.44 | 12.73 | 41.44 | 0.525 | 20.934 |
| 125 | 1.071 | 17.75 | 20.05 | 13.27 | 43.06 | 0.631 | 22.175 |
| 150 | 1.058 | 18.18 | 20.41 | 13.60 | 44.04 | 0.740 | 22.976 |
| 200 | 1.044 | 18.64 | 20.81 | 13.96 | 45.09 | 0.963 | 23.917 |
| 250 | 1.037 | 18.87 | 21.01 | 14.14 | 45.61 | 1.190 | 24.440 |
| 300 | 1.033 | 19.00 | 21.13 | 14.25 | 45.90 | 1.419 | 24.775 |
| 350 | 1.030 | 19.08 | 21.20 | 14.31 | 46.08 | 1.649 | 25.013 |
| 400 | 1.028 | 19.13 | 21.24 | 14.35 | 46.20 | 1.880 | 25.197 |
| 450 | 1.027 | 19.17 | 21.27 | 14.38 | 46.28 | 2.111 | 25.349 |
| 500 | 1.026 | 19.19 | 21.30 | 14.40 | 46.34 | 2.343 | 25.480 |
| 600 | 1.025 | 19.23 | 21.33 | 14.43 | 46.41 | 2.806 | 25.707 |
| 700 | 1.024 | 19.25 | 21.35 | 14.44 | 46.46 | 3.271 | 25.905 |
| 800 | 1.024 | 19.26 | 21.36 | 14.45 | 46.49 | 3.736 | 26.089 |
| 900 | 1.023 | 19.27 | 21.37 | 14.46 | 46.51 | 4.201 | 26.264 |

Under 30 K the mesh is too coarse for the few modes that count. By 1000 K the strain from warming has passed 1.7% in the mean or 3% in one direction, and a theory of first order gives no value.

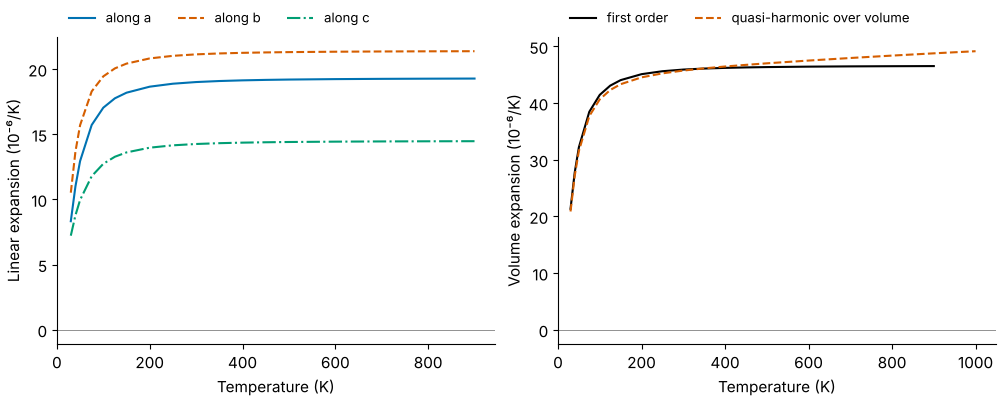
The coefficients of thermal expansion of S27, along the conventional cell's axes to first order (left) and of its volume (right). The first-order curves end before the strain from warming passes 1.7% in the mean or 3% in one direction. The quasi-harmonic curve ends where its least free energy leaves the volumes in the fit, or at 1,000 K.

#### The quasi-harmonic approximation over volume

At each of these volumes the cell's shape and the atoms were relaxed in the static potential, and the phonons were calculated again. Energies are in meV per atom, the static one being measured from the static minimum.

| Change (%) | Volume (Å³/atom) | Static energy | Static pressure (GPa) | Lowest mode (THz) | Mean (THz) | Phonons' free energy at 0 K | 300 K | 600 K | 900 K | In the fit |
| --- | --- | --- | --- | --- | --- | --- | --- | --- | --- | --- |
| 0.0 | 33.598 | 0.00 | 0.000 | 0.12 | 2.886 | 17.91 | −74.53 | −258.08 | −481.89 | yes |
| 1.0 | 33.934 | 0.28 | −0.260 | 0.12 | 2.863 | 17.76 | −75.34 | −259.68 | −484.28 | yes |
| 2.0 | 34.270 | 1.08 | −0.500 | 0.11 | 2.842 | 17.63 | −76.10 | −261.19 | −486.54 | yes |
| 3.5 | 34.774 | 3.18 | −0.831 | 0.10 | 2.814 | 17.46 | −77.14 | −263.25 | −489.63 | yes |
| 5.0 | 35.278 | 6.27 | −1.132 | 0.10 | 2.786 | 17.28 | −78.20 | −265.35 | −492.76 | yes |
| 7.0 | 35.950 | 11.79 | −1.489 | 0.09 | 2.751 | 17.07 | −79.43 | −267.79 | −496.42 | yes |
| 9.5 | 36.790 | 20.62 | −1.868 | 0.08 | 2.704 | 16.77 | −81.29 | −271.47 | −501.93 | yes |

The scan's 2 volumes below the static one aren't shown, and the fit uses 2 of them.

The static energy is fitted by a third-order Birch–Murnaghan curve, which gives the calculated pressures within 0.01 GPa, and the phonons' free energy by a parabola, which misses it at 300 K by at most 0.143 meV per atom. Their sum F is least at the equilibrium volume. There B = V·∂²F/∂V², α = (∂s/∂V)/B with s the entropy, and Cp = Cv + T·V·B·α².

| T (K) | Volume (Å³/atom) | B (GPa) | α volume (10⁻⁶/K) | The same to first order | Cp (J/(K mol of atoms)) |
| --- | --- | --- | --- | --- | --- |
| 0 | 33.6816 | 26.6 | 0.0 | 0.0 | 0.000 |
| 50 | 33.7087 | 26.5 | 31.5 | 32.2 | 15.129 |
| 75 | 33.7386 | 26.4 | 37.7 | 38.5 | 18.873 |
| 100 | 33.7715 | 26.3 | 40.6 | 41.4 | 20.919 |
| 125 | 33.8062 | 26.1 | 42.3 | 43.1 | 22.145 |
| 150 | 33.8429 | 26.0 | 43.3 | 44.0 | 22.933 |
| 200 | 33.9173 | 25.8 | 44.5 | 45.1 | 23.848 |
| 250 | 33.9936 | 25.6 | 45.2 | 45.6 | 24.346 |
| 300 | 34.0709 | 25.3 | 45.7 | 45.9 | 24.657 |
| 350 | 34.1492 | 25.1 | 46.1 | 46.1 | 24.873 |
| 400 | 34.2284 | 24.9 | 46.4 | 46.2 | 25.035 |
| 450 | 34.3076 | 24.7 | 46.7 | 46.3 | 25.166 |
| 500 | 34.3887 | 24.4 | 47.0 | 46.3 | 25.277 |
| 600 | 34.5510 | 24.0 | 47.5 | 46.4 | 25.463 |
| 700 | 34.7162 | 23.6 | 47.9 | 46.5 | 25.622 |
| 800 | 34.8842 | 23.2 | 48.4 | 46.5 | 25.766 |
| 900 | 35.0542 | 22.8 | 48.8 | 46.5 | 25.903 |
| 1000 | 35.2262 | 22.4 | 49.1 | none | 26.033 |

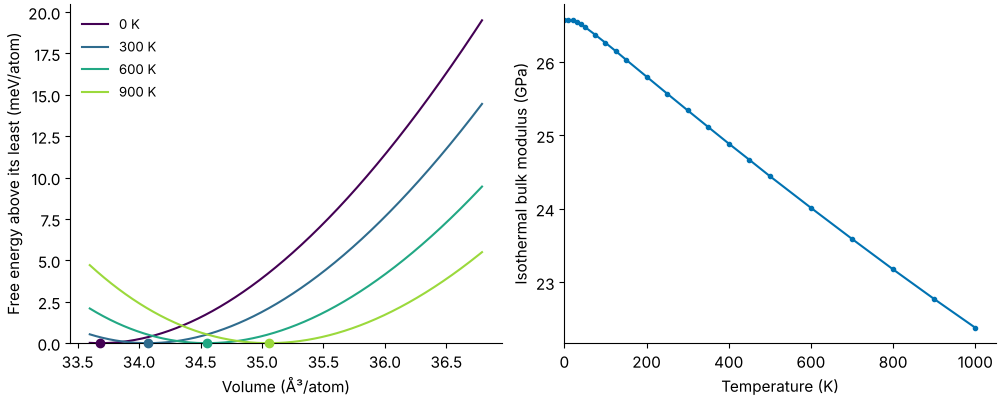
The fitted quasi-harmonic free energy of S27 against volume, each curve measured from its own lowest value, with a dot on each minimum that lies inside the range (left). The bulk modulus is the curvature at the minimum (right). Volumes below the static one aren't shown.

#### Error bars

The first-order calculation was repeated with a supercell of 80 atoms, a mesh of 8×8×4 and strains of ±1.0%. Its lowest mode is 0.16 THz. At 300 K the two runs give the following.

| Run | α along a (10⁻⁶/K) | along b | along c | α volume | γ = αBV/Cv | Static B (GPa) | Cp (J/(K mol of atoms)) | Entropy (J/(K mol of atoms)) |
| --- | --- | --- | --- | --- | --- | --- | --- | --- |
| Main | 19.00 | 21.13 | 14.25 | 45.90 | 1.03 | 27.04 | 24.77 | 49.56 |
| Repeated | 18.66 | 21.36 | 12.86 | 45.94 | 1.03 | 27.06 | 24.76 | 49.62 |

The fit over volume was repeated without an outer volume.

| Fit | B (GPa) | α volume (10⁻⁶/K) |
| --- | --- | --- |
| All volumes | 25.34 | 45.72 |
| Without the smallest | 25.19 | 45.55 |
| Without the largest | 25.99 | 44.88 |

The potential was tested against r²SCAN+rVV10 (with 3 of the cell's spins up and 1 down, and U = 2.20 eV on V, from the calculation of U) in a cell of 20 atoms of S27, at rest and with every atom moved at random by about 0.06 Å along each axis, one way and then the opposite way. The part of the forces that changes sign is harmonic, and the part that keeps its sign is anharmonic.

| Part | DFT's rms force (eV/Å) | The potential's over DFT's, by least squares | Rms miss |
| --- | --- | --- | --- |
| Harmonic | 0.3526 | 0.93 | 26% |
| Anharmonic | 0.0767 | 0.92 | 29% |

Scaling each set of constants to match DFT gives a further row. The expansion goes as the cubic constants over the square of the harmonic ones, γ as their plain ratio, B as the harmonic ones, and the entropy as −1.5R times their logarithm.

| Value | Source | Arithmetic | Change |
| --- | --- | --- | --- |
| Volume expansion, first order (10⁻⁶/K) | supercell, mesh and strain | 45.94 − 45.90 | 0.04 |
| Volume expansion, first order (10⁻⁶/K) | the two theories | 45.72 − 45.90 | −0.18 |
| Volume expansion, first order (10⁻⁶/K) | the overall force ratio to DFT | 45.90 × (0.93²/0.92 − 1) | −2.75 |
| Volume expansion, quasi-harmonic over volume (10⁻⁶/K) | the two theories | 45.90 − 45.72 | 0.18 |
| Volume expansion, quasi-harmonic over volume (10⁻⁶/K) | the fit's range | 44.88 − 45.72 | −0.84 |
| Volume expansion, quasi-harmonic over volume (10⁻⁶/K) | the overall force ratio to DFT | 45.72 × (0.93²/0.92 − 1) | −2.74 |
| Grüneisen parameter, αBV/Cv | supercell, mesh and strain | 1.03 − 1.03 | 0.00 |
| Grüneisen parameter, αBV/Cv | the two theories | −0.18 × 0.0225, which is BV/Cv in 10⁶ K | 0.00 |
| Grüneisen parameter, αBV/Cv | the overall force ratio to DFT | 1.03 × (0.93/0.92 − 1) | 0.01 |
| Cp (J/(K mol of atoms)) | supercell, mesh and strain | 24.76 − 24.77 | −0.01 |
| Cp (J/(K mol of atoms)) | the expansion's bar | 2 × 2.76/57.30 × 0.45, which is Cp − Cv; 57.30 is the sum of the principal expansions without their signs | 0.04 |
| Vibrational entropy (J/(K mol of atoms)) | supercell, mesh and strain | 49.62 − 49.56 | 0.06 |
| Vibrational entropy (J/(K mol of atoms)) | the overall force ratio to DFT | 1.5R × ln 0.93 | −0.91 |
| Static bulk modulus (GPa) | supercell, mesh and strain | 27.06 − 27.04 | 0.02 |
| Static bulk modulus (GPa) | the overall force ratio to DFT | 27.04 × (1/0.93 − 1) | 2.04 |
| Bulk modulus, quasi-harmonic over volume (GPa) | the fit's range | 25.99 − 25.34 | 0.65 |
| Bulk modulus, quasi-harmonic over volume (GPa) | the overall force ratio to DFT | 25.34 × (1/0.93 − 1) | 1.91 |

A value's bar is the root of the sum of the squares of its changes, and at least one in the last place that is printed.

### The polymorph's values

| At 300 K | Value | Error bar | The bar covers |
| --- | --- | --- | --- |
| Volume expansion, first order (10⁻⁶/K) | 45.9 | ±2.8 | supercell, mesh and strain; the two theories; the overall force ratio to DFT |
| Volume expansion, quasi-harmonic over volume (10⁻⁶/K) | 45.7 | ±2.9 | the two theories; the fit's range; the overall force ratio to DFT |
| Grüneisen parameter, αBV/Cv | 1.03 | ±0.01 | supercell, mesh and strain; the two theories; the overall force ratio to DFT |
| Cp (J/(K mol of atoms)) | 24.77 | ±0.04 | supercell, mesh and strain; the expansion's bar |
| Vibrational entropy (J/(K mol of atoms)) | 49.56 | ±0.91 | supercell, mesh and strain; the overall force ratio to DFT |
| Static bulk modulus (GPa) | 27.0 | ±2.0 | supercell, mesh and strain; the overall force ratio to DFT |
| Bulk modulus, quasi-harmonic over volume (GPa) | 25.3 | ±2.0 | the fit's range; the overall force ratio to DFT |
| Cp (J/(g K)) | 0.162 | ±0.001 | supercell, mesh and strain; the expansion's bar |
| Debye temperature of the hot limit, from the mean square frequency (K) | 217 | not calculated | nothing |

The linear expansion of S27 at 300 K, to first order and in 10⁻⁶/K, is:

| Run | Along a | Along b | Along c | Least principal value | Middle | Greatest |
| --- | --- | --- | --- | --- | --- | --- |
| Main | 19.0 | 21.1 | 14.2 | −5.7 | 20.0 | 31.6 |
| Repeated with other settings | 18.7 | 21.4 | 12.9 | −2.2 | 19.5 | 28.6 |

As a test, six supercells were drawn from the harmonic phonons' own distribution of displacements, with zero-point motion. This is the rms force that the harmonic constants miss in them, as a share of the whole, at the first of 100, 300 and 600 K where it passes 40%. A large share need not shift an element's mean frequency much.

| T (K) | All atoms of S27 | V | Sr | Po |
| --- | --- | --- | --- | --- |
| 300 | 37% | 42% | 36% | 33% |
| 600 | 50% | 56% | 49% | 46% |

No bar covers anharmonicity beyond the quasi-harmonic level or the functional's error. The test against DFT enters only as overall ratios of the forces in a fixed cell, and strains nothing, so the potential's error can be far over these bars, most of all in the bulk modulus. The potential has no spins, so magnetic order, its heat capacity and its coupling to the lattice are left out. In S27 50% of the rms force at 600 K isn't harmonic, so its values at that temperature and above are rough. For V in S27 42% of the rms force isn't harmonic at 300 K, so that element's motion is rough from there. No separate long-range electric term is added to the phonons, so the splitting of longitudinal from transverse optical modes is missing at Γ and rough near it. Values above room temperature assume that the phase survives. The electrons' heat capacity is left out.

## Thermal conductivity of the lattice of polymorph S27

The potential here is PET-MAD (pet-mad-s v1.6.0), an open one that learned r²SCAN and covers these elements. It has no spin–orbit coupling, and no bar covers that. Po is given a mass of 208.98, and the heat and damage of radioactive decay are left out.

Phonons carry heat in two ways. Each mode travels as a particle until it is scattered, which gives κ = Σ c·v·v·τ/V from its heat capacity c, group velocity v and lifetime τ. Where branches lie closer together than their widths, heat also passes between them like a wave. That second part, the coherence, comes from the terms of the Green–Kubo formula that join two different branches at one wave vector, each weighted by a Lorentzian of their difference in frequency with the sum of their widths. It is negligible in simple crystals, but its share grows with temperature, and it can dominate in large or soft cells. Both need the modes' widths, and so the cubic part of the energy.

### Polymorph S27

The structure (20 atoms in the primitive cell) is at rest in the potential, and its harmonic constants come from a supercell of 180 atoms.

#### How anharmonic it is

Six supercells were drawn at each temperature from the harmonic phonons' own distribution of displacements, with zero-point motion and without modes under 0.3 THz. The measure is the rms of the force that the harmonic constants miss, over the rms of the whole force. Perturbation theory is taken here to be rough where that passes 0.4.

| T (K) | All atoms | V | Sr | Po |
| --- | --- | --- | --- | --- |
| 100 | 0.223 | 0.244 | 0.213 | 0.203 |
| 300 | 0.369 | 0.424 | 0.355 | 0.327 |
| 600 | 0.501 | 0.560 | 0.487 | 0.460 |

#### Third-order force constants

Each atom of the primitive cell was moved by ±0.03 Å along each axis, together with each atom within 6.81 Å of it, in a supercell of 100 atoms. That took 26,784 supercells. From the force F on a third atom, Φ = −[F(+,+) − F(+,−) − F(−,+) + F(−,−)]/(4h²), where h is the step. The constants were kept for the 14,156 ordered sets of three atoms, the first in the primitive cell, that all lie within that range of one another. They should not depend on the order of the three, and averaging over the orders changed them by 0.58%. They should also sum to zero over any one atom, since moving the whole crystal costs nothing. The cut-off breaks that rule slightly, and restoring it changed them by 2.51%.

#### Widths

A mode decays into two others, or merges with one, at a rate given by the golden rule, and its width is that rate over 2π. The sum runs over a mesh of 324 wave vectors, of which 163 are distinct, with tetrahedra for the conservation of energy. Natural isotopes add a width that doesn't depend on temperature. Widths here are full widths in THz, and a lifetime is τ = 1/(2π × width). These are the optical modes at Γ. The rule fails for a mode that is wider than its frequency, and overstates the isotopes' width in a flat branch. No separate long-range electric term is added to the phonons, so the splitting of longitudinal from transverse optical modes is missing at Γ and rough near it.

| Mode | THz | Width at 100 K | 300 K | 600 K | From isotopes | Lifetime at 300 K (ps) |
| --- | --- | --- | --- | --- | --- | --- |
| 4 | 0.48 | 0.0105 | 0.0334 | 0.0672 | 0.0000 | 4.76 |
| 5 | 0.69 | 0.0081 | 0.0260 | 0.0523 | 0.0000 | 6.13 |
| 6 | 0.73 | 0.0065 | 0.0206 | 0.0413 | 0.0000 | 7.74 |
| 7 | 0.79 | 0.0109 | 0.0348 | 0.0701 | 0.0000 | 4.57 |
| 8 | 0.92 | 0.0127 | 0.0400 | 0.0804 | 0.0000 | 3.98 |
| 9 | 1.09 | 0.0101 | 0.0321 | 0.0646 | 0.0000 | 4.95 |
| 10 | 1.12 | 0.0100 | 0.0332 | 0.0671 | 0.0000 | 4.79 |
| 11 | 1.21 | 0.0082 | 0.0259 | 0.0521 | 0.0000 | 6.14 |
| 12 | 1.26 | 0.0117 | 0.0370 | 0.0744 | 0.0000 | 4.30 |
| 13 | 1.38 | 0.0194 | 0.0601 | 0.1206 | 0.0000 | 2.65 |
| 14 | 1.44 | 0.0433 | 0.1360 | 0.2733 | 0.0000 | 1.17 |
| 15 | 1.50 | 0.0133 | 0.0423 | 0.0850 | 0.0001 | 3.76 |
| 16 | 1.52 | 0.0180 | 0.0569 | 0.1143 | 0.0000 | 2.80 |
| 17 | 1.59 | 0.0197 | 0.0614 | 0.1233 | 0.0000 | 2.59 |
| 18 | 1.61 | 0.0182 | 0.0566 | 0.1136 | 0.0000 | 2.81 |
| 19 | 1.64 | 0.0465 | 0.1444 | 0.2898 | 0.0000 | 1.10 |
| 20 | 1.73 | 0.0197 | 0.0616 | 0.1238 | 0.0000 | 2.58 |
| 21 | 1.75 | 0.0441 | 0.1356 | 0.2718 | 0.0000 | 1.17 |
| 22 | 1.84 | 0.0167 | 0.0519 | 0.1042 | 0.0000 | 3.07 |
| 23 | 1.90 | 0.0180 | 0.0554 | 0.1110 | 0.0000 | 2.87 |
| 24 | 2.04 | 0.0469 | 0.1460 | 0.2932 | 0.0002 | 1.09 |
| 25 | 2.05 | 0.0291 | 0.0909 | 0.1827 | 0.0000 | 1.75 |
| 26 | 2.14 | 0.0398 | 0.1264 | 0.2543 | 0.0000 | 1.26 |
| 27 | 2.17 | 0.0270 | 0.0826 | 0.1656 | 0.0000 | 1.93 |
| 28 | 2.23 | 0.0684 | 0.2154 | 0.4329 | 0.0000 | 0.739 |
| 29 | 2.24 | 0.0428 | 0.1322 | 0.2652 | 0.0001 | 1.20 |
| 30 | 2.27 | 0.0277 | 0.0839 | 0.1681 | 0.0000 | 1.90 |
| 31 | 2.39 | 0.0439 | 0.1354 | 0.2715 | 0.0001 | 1.18 |
| 32 | 2.40 | 0.0379 | 0.1155 | 0.2314 | 0.0000 | 1.38 |
| 33 | 2.48 | 0.0310 | 0.1011 | 0.2041 | 0.0000 | 1.57 |
| 34 | 2.53 | 0.0551 | 0.1646 | 0.3291 | 0.0010 | 0.961 |
| 35 | 2.60 | 0.0372 | 0.1190 | 0.2396 | 0.0000 | 1.34 |
| 36 | 2.63 | 0.0388 | 0.1224 | 0.2462 | 0.0000 | 1.30 |
| 37 | 2.71 | 0.0481 | 0.1447 | 0.2895 | 0.0001 | 1.10 |
| 38 | 2.74 | 0.0471 | 0.1390 | 0.2775 | 0.0012 | 1.14 |
| 39 | 2.82 | 0.0389 | 0.1151 | 0.2300 | 0.0014 | 1.37 |
| 40 | 2.88 | 0.0370 | 0.1101 | 0.2201 | 0.0003 | 1.44 |
| 41 | 2.90 | 0.0688 | 0.2050 | 0.4098 | 0.0007 | 0.774 |
| 42 | 2.99 | 0.0223 | 0.0658 | 0.1314 | 0.0001 | 2.41 |
| 43 | 3.12 | 0.1751 | 0.5392 | 1.0820 | 0.0001 | 0.295 |
| 44 | 3.24 | 0.0229 | 0.0676 | 0.1350 | 0.0030 | 2.25 |
| 45 | 3.26 | 0.0643 | 0.1890 | 0.3774 | 0.0009 | 0.838 |
| 46 | 3.30 | 0.0248 | 0.0726 | 0.1449 | 0.0054 | 2.04 |
| 47 | 3.34 | 0.0481 | 0.1426 | 0.2850 | 0.0011 | 1.11 |
| 48 | 3.44 | 0.0383 | 0.1126 | 0.2247 | 0.0004 | 1.41 |
| 49 | 3.61 | 0.0417 | 0.1239 | 0.2477 | 0.0003 | 1.28 |
| 50 | 4.73 | 0.2344 | 0.6739 | 1.3427 | 0.0000 | 0.236 |
| 51 | 5.15 | 0.0801 | 0.2286 | 0.4551 | 0.0000 | 0.696 |
| 52 | 5.58 | 0.0369 | 0.1035 | 0.2058 | 0.0001 | 1.54 |
| 53 | 5.61 | 0.0648 | 0.1906 | 0.3818 | 0.0004 | 0.833 |
| 54 | 5.72 | 0.0971 | 0.2720 | 0.5402 | 0.0000 | 0.585 |
| 55 | 5.92 | 0.0701 | 0.2004 | 0.3994 | 0.0003 | 0.793 |
| 56 | 5.98 | 0.0608 | 0.1748 | 0.3484 | 0.0004 | 0.908 |
| 57 | 6.52 | 0.0444 | 0.1220 | 0.2417 | 0.0000 | 1.30 |
| 58 | 7.63 | 0.0401 | 0.1031 | 0.2028 | 0.0001 | 1.54 |
| 59 | 7.86 | 0.0395 | 0.1011 | 0.1987 | 0.0000 | 1.57 |
| 60 | 11.05 | 0.0968 | 0.2026 | 0.3869 | 0.0014 | 0.780 |

Over the whole mesh at 300 K, with the branches numbered by frequency and the means weighted by heat capacity:

| Branch | Mean THz | Heat capacity (kJ/(m³ K)) | Mean speed (km/s) | Mean width (THz) | Particle conductivity (mW/(m K)) |
| --- | --- | --- | --- | --- | --- |
| 1 | 0.57 | 20.5 | 0.681 | 0.0296 | 50.7 |
| 2 | 0.68 | 20.5 | 0.791 | 0.0344 | 48.6 |
| 3 | 0.80 | 20.5 | 0.657 | 0.0503 | 27.4 |
| 4 | 0.87 | 20.5 | 0.616 | 0.0580 | 21.5 |
| 5 | 0.95 | 20.5 | 0.475 | 0.0567 | 9.2 |
| 6 | 1.01 | 20.5 | 0.448 | 0.0467 | 7.2 |
| 7 | 1.09 | 20.5 | 0.519 | 0.0628 | 6.8 |
| 8 | 1.16 | 20.5 | 0.464 | 0.0574 | 6.2 |
| 9 | 1.22 | 20.5 | 0.437 | 0.0560 | 5.5 |
| 10 | 1.29 | 20.5 | 0.453 | 0.0536 | 5.8 |
| 11 | 1.35 | 20.5 | 0.414 | 0.0579 | 4.6 |
| 12 | 1.41 | 20.5 | 0.411 | 0.0573 | 4.4 |
| 13 | 1.47 | 20.5 | 0.342 | 0.0623 | 3.0 |
| 14 | 1.51 | 20.4 | 0.338 | 0.0668 | 3.0 |
| 15 | 1.56 | 20.4 | 0.340 | 0.0620 | 2.5 |
| 16 | 1.60 | 20.4 | 0.390 | 0.0643 | 3.4 |
| 17 | 1.65 | 20.4 | 0.339 | 0.0737 | 2.3 |
| 18 | 1.71 | 20.4 | 0.358 | 0.0731 | 2.5 |
| 19 | 1.75 | 20.4 | 0.383 | 0.0738 | 2.8 |
| 20 | 1.79 | 20.4 | 0.357 | 0.0724 | 2.5 |
| 21 | 1.84 | 20.4 | 0.315 | 0.0692 | 2.4 |
| 22 | 1.89 | 20.4 | 0.281 | 0.0648 | 1.8 |
| 23 | 1.94 | 20.4 | 0.303 | 0.0774 | 1.8 |
| 24 | 1.99 | 20.4 | 0.309 | 0.0794 | 1.8 |
| 25 | 2.05 | 20.4 | 0.295 | 0.0864 | 1.6 |
| 26 | 2.10 | 20.4 | 0.257 | 0.1262 | 0.8 |
| 27 | 2.15 | 20.3 | 0.231 | 0.1291 | 0.6 |
| 28 | 2.19 | 20.3 | 0.214 | 0.1268 | 0.5 |
| 29 | 2.24 | 20.3 | 0.260 | 0.1221 | 0.8 |
| 30 | 2.31 | 20.3 | 0.272 | 0.1456 | 0.7 |
| 31 | 2.39 | 20.3 | 0.260 | 0.1496 | 0.6 |
| 32 | 2.44 | 20.3 | 0.239 | 0.1364 | 0.6 |
| 33 | 2.48 | 20.3 | 0.199 | 0.1153 | 0.5 |
| 34 | 2.52 | 20.3 | 0.203 | 0.1236 | 0.4 |
| 35 | 2.57 | 20.3 | 0.235 | 0.1290 | 0.6 |
| 36 | 2.63 | 20.2 | 0.196 | 0.1486 | 0.4 |
| 37 | 2.68 | 20.2 | 0.176 | 0.1450 | 0.3 |
| 38 | 2.72 | 20.2 | 0.149 | 0.1349 | 0.3 |
| 39 | 2.78 | 20.2 | 0.163 | 0.1085 | 0.4 |
| 40 | 2.92 | 20.2 | 0.272 | 0.1333 | 0.8 |
| 41 | 2.99 | 20.2 | 0.334 | 0.1544 | 1.0 |
| 42 | 3.08 | 20.1 | 0.183 | 0.2446 | 0.3 |
| 43 | 3.13 | 20.1 | 0.153 | 0.2527 | 0.2 |
| 44 | 3.19 | 20.1 | 0.186 | 0.1811 | 0.4 |
| 45 | 3.25 | 20.1 | 0.142 | 0.1861 | 0.2 |
| 46 | 3.33 | 20.1 | 0.257 | 0.1814 | 0.6 |
| 47 | 3.42 | 20.0 | 0.278 | 0.2086 | 0.5 |
| 48 | 3.54 | 20.0 | 0.227 | 0.1317 | 0.5 |
| 49 | 3.70 | 20.0 | 0.436 | 0.2066 | 1.1 |
| 50 | 4.79 | 19.6 | 0.211 | 0.5827 | 0.1 |
| 51 | 4.97 | 19.5 | 0.454 | 0.3123 | 1.0 |
| 52 | 5.50 | 19.3 | 0.250 | 0.1828 | 0.4 |
| 53 | 5.57 | 19.2 | 0.130 | 0.2227 | 0.1 |
| 54 | 5.62 | 19.2 | 0.147 | 0.1925 | 0.2 |
| 55 | 5.91 | 19.1 | 0.053 | 0.2040 | 0.0 |
| 56 | 6.01 | 19.0 | 0.138 | 0.1999 | 0.1 |
| 57 | 6.42 | 18.8 | 0.323 | 0.1169 | 1.1 |
| 58 | 7.67 | 18.2 | 0.099 | 0.0741 | 0.2 |
| 59 | 7.83 | 18.1 | 0.075 | 0.1204 | 0.1 |
| 60 | 10.99 | 16.0 | 0.175 | 0.1113 | 0.5 |

The heat capacity comes to 1.20 MJ/(m³ K), and the last column to 0.246 W/(m K). The mean mode moves at 0.31 km/s and has a width of 0.13 THz, against a mean spacing between branches of 11.06/60 = 0.18 THz. Weighted by the particle conductivity, the median speed is 0.98 km/s, the median lifetime 5.5 ps and the median mean free path 5.2 nm.

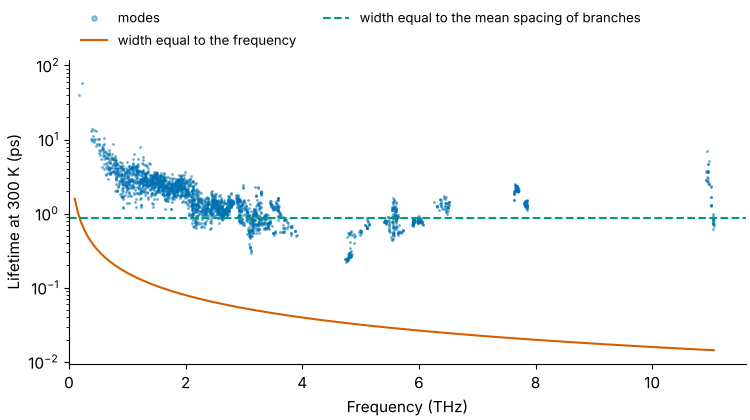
The lifetimes at 300 K of 2,500 modes of S27, picked at random from the mesh's distinct wave vectors. Modes below the dashed line overlap their neighbours, as do some above it where branches crowd. Below the solid line a mode would hardly oscillate, and none of those drawn lies there.

#### The conductivity

Conductivities are in W/(m K). x, y and z are the Cartesian axes in which the conventional cell's unit vectors are a = (1.000, −0.003, 0.011), b = (−0.041, 0.999, 0.001), c = (0.002, −0.243, 0.970).

| T (K) | xx | yy | zz | yz | xz | xy | Mean as particles | Mean between branches | Mean in total | Width ÷ frequency, capped at 100%, mean by heat capacity |
| --- | --- | --- | --- | --- | --- | --- | --- | --- | --- | --- |
| 50 | 2.111 | 1.966 | 1.086 | 0.058 | −0.025 | 0.111 | 1.675 | 0.046 | 1.721 | 0.7% |
| 100 | 1.044 | 0.984 | 0.513 | 0.025 | −0.009 | 0.050 | 0.759 | 0.088 | 0.847 | 1.6% |
| 150 | 0.741 | 0.707 | 0.367 | 0.016 | −0.005 | 0.033 | 0.497 | 0.108 | 0.605 | 2.4% |
| 200 | 0.595 | 0.574 | 0.302 | 0.011 | −0.004 | 0.025 | 0.370 | 0.120 | 0.490 | 3.2% |
| 300 | 0.452 | 0.442 | 0.243 | 0.007 | −0.002 | 0.017 | 0.246 | 0.133 | 0.379 | 4.8% |
| 400 | 0.381 | 0.376 | 0.216 | 0.005 | −0.002 | 0.012 | 0.184 | 0.140 | 0.324 | 6.4% |
| 500 | 0.339 | 0.336 | 0.201 | 0.004 | −0.001 | 0.009 | 0.147 | 0.145 | 0.292 | 8.0% |
| 600 | 0.310 | 0.308 | 0.192 | 0.003 | −0.001 | 0.008 | 0.123 | 0.148 | 0.270 | 9.6% |
| 750 | 0.282 | 0.280 | 0.184 | 0.002 | −0.001 | 0.006 | 0.098 | 0.151 | 0.249 | 12.1% |
| 900 | 0.262 | 0.261 | 0.178 | 0.002 | −0.001 | 0.004 | 0.082 | 0.152 | 0.234 | 14.5% |

At 300 K the principal values are 0.242, 0.430 and 0.464, and the terms between branches give 35% of the mean. From 300 to 600 K the mean goes as T to the power −0.49, where particles with a classical heat capacity would give −1. The value at 50 K hangs on few modes, and is the least sure.

With the heat capacity C, the mean conductivity gives the diffusivity κ/C, which sets how fast a change of temperature spreads, and the effusivity √(κC), which sets how much heat a surface takes up.

| T (K) | κ (W/(m K)) | C (MJ/(m³ K)) | Diffusivity (mm²/s) | Effusivity (W √s/(m² K)) |
| --- | --- | --- | --- | --- |
| 100 | 0.847 | 1.03 | 0.824 | 930 |
| 300 | 0.379 | 1.20 | 0.315 | 670 |
| 600 | 0.270 | 1.22 | 0.221 | 580 |

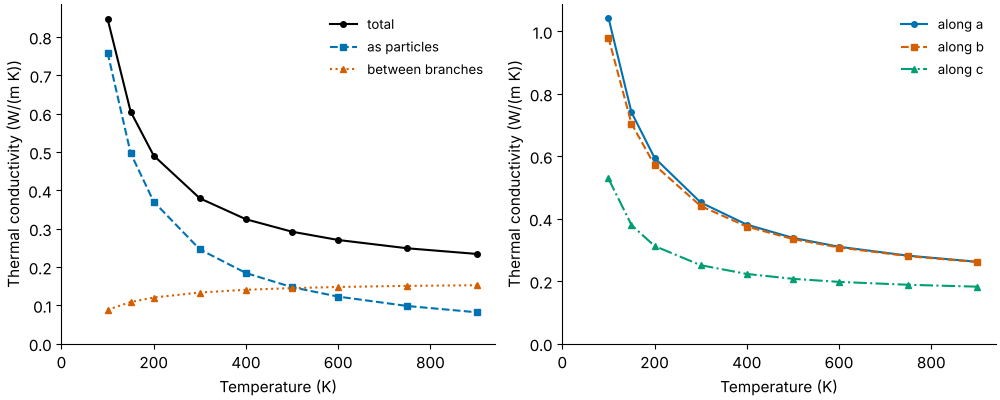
The lattice's thermal conductivity of S27, from the first run (on a mesh, with Lorentzian lines), as the mean over directions with its two parts (left), and in total along the conventional cell's axes (right).

#### Which phonons carry it

| Frequency (THz) | Particle conductivity at 300 K (mW/(m K)) |
| --- | --- |
| 0.00 to 0.55 | 90.3 |
| 0.55 to 1.11 | 81.6 |
| 1.11 to 1.66 | 39.1 |
| 1.66 to 2.21 | 20.0 |
| 2.21 to 2.77 | 5.3 |
| 2.77 to 3.32 | 3.2 |
| 3.32 to 3.87 | 2.4 |
| 3.87 to 4.42 | 0.1 |
| 4.42 to 4.98 | 0.4 |
| 4.98 to 5.53 | 1.0 |
| 5.53 to 6.08 | 0.5 |
| 6.08 to 6.64 | 1.1 |
| 6.64 to 7.19 | 0.0 |
| 7.19 to 7.74 | 0.2 |
| 7.74 to 8.30 | 0.1 |
| 8.30 to 8.85 | 0.0 |
| 8.85 to 9.40 | 0.0 |
| 9.40 to 9.95 | 0.0 |
| 9.95 to 10.51 | 0.0 |
| 10.51 to 11.06 | 0.5 |

| Mean free path up to (nm) | Share of the particle conductivity |
| --- | --- |
| 0.24 | 1.1% |
| 0.48 | 5.2% |
| 0.96 | 12.1% |
| 1.9 | 25.4% |
| 3.9 | 43.0% |
| 7.7 | 55.9% |
| 15 | 70.7% |
| 31 | 84.6% |
| 62 | 95.5% |

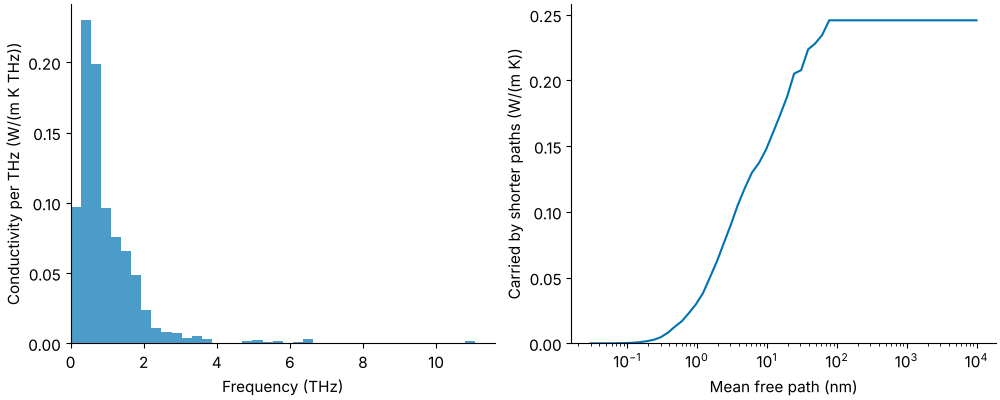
Which phonons of S27 carry the particle part of the conductivity at 300 K, by frequency (left) and accumulated over mean free path (right). Half of it comes from under 0.7 THz, and half from paths shorter than 5.2 nm.

Walls a distance L apart add a rate of about v/L to each mode. This is the mean conductivity with them, taking the terms between branches as unchanged, beside that of an isotopically pure crystal.

| T (K) | Large crystal | L = 10 nm | L = 30 nm | L = 100 nm | L = 1,000 nm | No isotopes |
| --- | --- | --- | --- | --- | --- | --- |
| 100 | 0.847 | 0.382 | 0.526 | 0.670 | 0.816 | 0.847 |
| 300 | 0.379 | 0.280 | 0.322 | 0.354 | 0.376 | 0.379 |
| 600 | 0.270 | 0.235 | 0.252 | 0.263 | 0.269 | 0.270 |

#### Convergence

At 300 K, as means over directions in W/(m K):

| Run | Wave vectors | Range of the constants (Å) | As particles | Between branches | Total |
| --- | --- | --- | --- | --- | --- |
| Main | 324 | 6.81 | 0.246 | 0.133 | 0.379 |
| Coarser mesh | 147 | 6.81 | 0.230 | 0.133 | 0.362 |
| Coarser mesh and shorter range | 147 | 5.58 | 0.255 | 0.132 | 0.387 |

The bar below also uses the test against r²SCAN+rVV10 that was made for the thermal expansion, in which the potential's harmonic forces were 0.93 times DFT's, and its anharmonic ones 0.92 times.

The runs' differences give an error bar on the mean at 300 K. Where the finer mesh gives more, what a mesh misses is taken to go as its spacing. The particle part goes as the harmonic constants to the power 3.5, over the square of the cubic ones, and the coherence roughly as the root of the harmonic ones. Scaling each set to match DFT's forces gives the last two rows.

| Source | Arithmetic | Change (W/(m K)) |
| --- | --- | --- |
| Mesh, carried on to an endless one | (0.379 − 0.362)/(∛(324/147) − 1) | 0.056 |
| Range of the constants | 0.387 − 0.362 | 0.025 |
| The potential against DFT, in the particle part | 0.246 × (0.92²/0.93^3.5 − 1) | 0.022 |
| The potential against DFT, in the coherence | 0.133 × (1/√0.93 − 1) | 0.005 |

The root of the sum of their squares is 0.065 W/(m K).

A finite mesh misses the longest sound waves, and relaxation times treat collisions that keep the crystal momentum as if they resisted the flow. Both tend to make the value too low, and leaving out four-phonon scattering and defects makes it too high.

### The polymorph's values

At 300 K the mean is 0.38 ± 0.07 W/(m K). That bar is the mean's alone, and covers the mesh and the range of the third-order constants, and the potential's difference from DFT. It doesn't cover the harmonic supercell's size, four-phonon scattering, the shift of frequencies with temperature or defects, which may matter more.

At 300 K S27 conducts 0.452, 0.441 and 0.251 W/(m K) along its conventional axes a, b and c. Half of its particle part comes from mean free paths under 5.2 nm, and grains of 30 nm would bring the mean down to 0.322 W/(m K).

This is the lattice's part alone. If it is a metal, as in the DFT that relaxed it, the electrons carry heat too and scatter the phonons, and both are left out. The potential has no spins, so magnetic order, its heat capacity and its coupling to the lattice are left out. In S27 50% of the rms force at 600 K isn't harmonic, so its values at that temperature and above are rough. For V in S27 42% of the rms force isn't harmonic at 300 K, so that element's motion is rough from there. No separate long-range electric term is added to the phonons, so the splitting of longitudinal from transverse optical modes is missing at Γ and rough near it. The values are for a perfect crystal, and assume that the phase survives at each temperature.



## Powder patterns and thermal motion of polymorph S27

DFT here is VASP in r²SCAN+rVV10.

The potential here is PET-MAD (pet-mad-s v1.6.0), an open one that learned r²SCAN and covers these elements. It has no spin–orbit coupling, and no bar covers that. Po is given a mass of 208.98, and the heat and damage of radioactive decay are left out.

A powder pattern is how a laboratory would recognise the phase. The lines' places follow from the cell by Bragg's law, λ = 2d sin θ, and their strengths from the structure factor F = Σ f·exp(−2π² g·U·g)·exp(2πi g·r), summed over the atoms. Here g is the reciprocal vector of length 1/d, r an atom's place, U its tensor of mean square displacements, and f its scattering strength. For X-rays f starts at the atomic number and falls with sin θ/λ, and for neutrons it's a fixed length, which doesn't grow with the atomic number. Both come from standard tables for neutral, natural atoms. The wavelength is set to λ = 1.5406 Å (copper Kα₁) throughout.

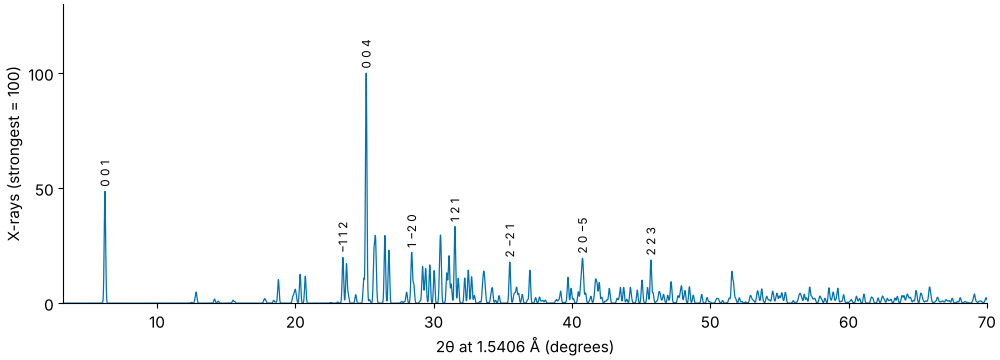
The calculated powder pattern of S27, for X-rays. Lines are given a full width of 0.12°, and some strong peaks are labelled, in the conventional cell of S27, by the reflection that adds the most at their top.

### Polymorph S27

DFT's static cell, in P1, has a = 6.853, b = 7.092 and c = 14.575 Å, with α = 104.0°, β = 90.5° and γ = 92.2°. The thermal strain comes from PET-MAD's phonons in twelve strained cells. To first order it is the elastic compliance times Σ E·γ/V, where E is a mode's energy with its zero-point part, γ its Grüneisen tensor and V the volume. At 300 K that gives 0.59%, 0.65% and 0.44% along a, b and c. The cell then has a = 6.894, b = 7.138 and c = 14.640 Å, with α = 104.5°, β = 90.7° and γ = 92.2°, which is 1.4% larger in volume. The fractional coordinates are left as DFT's.

#### Thermal motion

An atom of mass m has U = Σ E·e·e*/(m·ω²), averaged over the mesh's wave vectors and summed over the branches, where E is a mode's energy with its zero-point part and e the atom's part of its eigenvector. These come from PET-MAD's harmonic phonons, on a mesh of 12×12×6. A finite mesh misses a little of the longest waves' motion. At 300 K the distinct sites have the following, in Å², with B = 8π²U for the mean.

| Element and Wyckoff letter | x | y | z | Least U | Middle | Greatest | Mean U | B |
| --- | --- | --- | --- | --- | --- | --- | --- | --- |
| V a | 0.7621 | 0.6405 | 0.2935 | 0.0117 | 0.0132 | 0.0195 | 0.0148 | 1.17 |
| V a | 0.8151 | 0.6047 | 0.4894 | 0.0124 | 0.0139 | 0.0196 | 0.0153 | 1.21 |
| V a | 0.6611 | 0.8924 | 0.4936 | 0.0124 | 0.0143 | 0.0195 | 0.0154 | 1.22 |
| V a | 0.7511 | 0.8361 | 0.6700 | 0.0106 | 0.0128 | 0.0154 | 0.0129 | 1.02 |
| Sr a | 0.7727 | 0.0589 | 0.1089 | 0.0158 | 0.0182 | 0.0199 | 0.0180 | 1.42 |
| Sr a | 0.2649 | 0.9403 | 0.8717 | 0.0164 | 0.0191 | 0.0264 | 0.0206 | 1.63 |
| Sr a | 0.2776 | 0.5621 | 0.1201 | 0.0173 | 0.0294 | 0.0301 | 0.0256 | 2.02 |
| Sr a | 0.7619 | 0.4327 | 0.8541 | 0.0174 | 0.0193 | 0.0255 | 0.0207 | 1.64 |
| Po a | 0.5867 | 0.4553 | 0.6215 | 0.0105 | 0.0141 | 0.0232 | 0.0159 | 1.26 |
| Po a | 0.5911 | 0.0198 | 0.3287 | 0.0118 | 0.0174 | 0.0304 | 0.0199 | 1.57 |
| Po a | 0.3892 | 0.9889 | 0.6403 | 0.0108 | 0.0136 | 0.0165 | 0.0136 | 1.08 |
| Po a | 0.7649 | 0.9404 | 0.8722 | 0.0120 | 0.0139 | 0.0177 | 0.0145 | 1.15 |
| Po a | 0.4356 | 0.5487 | 0.3796 | 0.0132 | 0.0185 | 0.0232 | 0.0183 | 1.45 |
| Po a | 0.0596 | 0.8413 | 0.4023 | 0.0135 | 0.0186 | 0.0230 | 0.0184 | 1.45 |
| Po a | 0.1068 | 0.6448 | 0.6353 | 0.0108 | 0.0137 | 0.0167 | 0.0137 | 1.09 |
| Po a | 0.2721 | 0.0563 | 0.1102 | 0.0147 | 0.0180 | 0.0194 | 0.0173 | 1.37 |
| Po a | 0.9338 | 0.3103 | 0.3354 | 0.0117 | 0.0173 | 0.0301 | 0.0197 | 1.56 |
| Po a | 0.9092 | 0.1723 | 0.6207 | 0.0106 | 0.0140 | 0.0241 | 0.0162 | 1.28 |
| Po a | 0.7764 | 0.5550 | 0.0974 | 0.0111 | 0.0154 | 0.0173 | 0.0146 | 1.15 |
| Po a | 0.2611 | 0.4482 | 0.8839 | 0.0161 | 0.0174 | 0.0209 | 0.0181 | 1.43 |

| T (K) | Mean U of V | Mean U of Sr | Mean U of Po |
| --- | --- | --- | --- |
| 0 | 0.0023 | 0.0027 | 0.0015 |
| 100 | 0.0055 | 0.0075 | 0.0057 |
| 200 | 0.0099 | 0.0143 | 0.0112 |
| 300 | 0.0146 | 0.0212 | 0.0167 |
| 400 | 0.0193 | 0.0282 | 0.0222 |
| 600 | 0.0288 | 0.0422 | 0.0333 |
| 900 | 0.0431 | 0.0633 | 0.0499 |

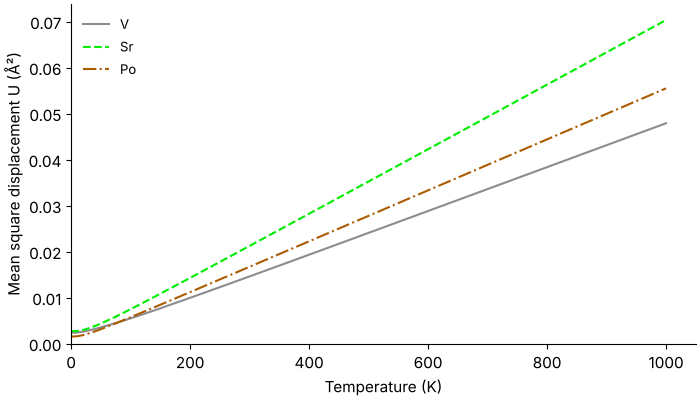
The harmonic mean square displacement along one direction in S27, averaged over directions and over each element's atoms. What remains at 0 K is zero-point motion.

#### The strongest X-ray line, worked through

For 0 0 4, d = 3.5417 Å, so 2θ = 25.12° and sin θ/λ = 0.1412 per Å. Each element's sum is over its atoms in the calculated cell of 20, and holds their phases and thermal factors.

| Element | f (electrons) | Sum, real part | Imaginary part |
| --- | --- | --- | --- |
| V | 18.97 | 1.939 | −0.424 |
| Sr | 32.54 | −3.652 | 1.069 |
| Po | 75.88 | −9.983 | 1.392 |

Adding f times each sum gives |F| = 850.0 electrons. The line's strength is |F|² times the number of equivalent reflections, 2, times the Lorentz and polarisation factor (1 + cos²2θ)/(sin²θ·cos θ) = 39.4.

#### Lines

From 2θ = 3.1° to 70°, 226 distinct reflections reach 1% of the strongest for X-rays. These are the 150 strongest. Reflections that overlap are listed apart.

| h k l | d (Å) | 2θ (°) | Equivalents | X-ray F (electrons) | X-ray strength (strongest = 100) |
| --- | --- | --- | --- | --- | --- |
| 0 0 1 | 14.1667 | 6.23 | 2 | 144.4 | 49.3 |
| 1 0 0 | 6.8867 | 12.84 | 2 | 78.4 | 3.4 |
| 1 0 −1 | 6.2508 | 14.16 | 2 | 63.5 | 1.8 |
| 0 0 3 | 4.7222 | 18.78 | 2 | 202.3 | 10.4 |
| −1 1 1 | 4.4765 | 19.82 | 2 | 105.3 | 2.5 |
| 0 1 −3 | 4.4552 | 19.91 | 2 | 113.9 | 2.9 |
| 1 −1 2 | 4.4357 | 20.00 | 2 | 149.2 | 5.0 |
| 1 1 −2 | 4.3611 | 20.35 | 2 | 243.3 | 12.7 |
| 1 1 1 | 4.2834 | 20.72 | 2 | 239.2 | 11.8 |
| −1 1 2 | 3.7925 | 23.44 | 2 | 354.7 | 20.2 |
| 1 −1 3 | 3.7513 | 23.70 | 2 | 333.0 | 17.4 |
| 1 1 −3 | 3.7302 | 23.84 | 2 | 157.0 | 3.8 |
| 1 1 2 | 3.6496 | 24.37 | 2 | 159.1 | 3.7 |
| 0 2 −1 | 3.5663 | 24.95 | 2 | 276.0 | 10.7 |
| 0 0 4 | 3.5417 | 25.12 | 2 | 850.0 | 100.0 |
| 0 1 −4 | 3.5331 | 25.19 | 2 | 146.8 | 3.0 |
| 0 2 −2 | 3.4654 | 25.69 | 2 | 398.3 | 21.0 |
| 0 2 0 | 3.4515 | 25.79 | 2 | 433.1 | 24.6 |
| 2 0 0 | 3.4434 | 25.85 | 2 | 207.4 | 5.6 |
| 2 0 −1 | 3.3639 | 26.48 | 2 | 490.4 | 29.8 |
| 2 0 1 | 3.3283 | 26.76 | 2 | 439.0 | 23.3 |
| 1 0 −4 | 3.1797 | 28.04 | 2 | 182.0 | 3.6 |
| 1 −2 0 | 3.1408 | 28.39 | 2 | 309.4 | 10.2 |
| 1 −2 2 | 3.1364 | 28.43 | 2 | 287.3 | 8.8 |
| 2 −1 0 | 3.1362 | 28.44 | 2 | 186.3 | 3.7 |
| 2 −1 1 | 3.1242 | 28.55 | 2 | 181.5 | 3.5 |
| 1 0 4 | 3.1204 | 28.58 | 2 | 192.6 | 3.9 |
| 1 2 −2 | 3.0562 | 29.20 | 2 | 397.2 | 15.9 |
| 2 1 −1 | 3.0449 | 29.31 | 2 | 175.3 | 3.1 |
| 1 2 0 | 3.0334 | 29.42 | 2 | 372.3 | 13.7 |
| 2 1 0 | 3.0292 | 29.46 | 2 | 135.9 | 1.8 |
| −2 1 1 | 3.0034 | 29.72 | 2 | 417.4 | 16.9 |
| 2 −1 2 | 2.9722 | 30.04 | 2 | 389.4 | 14.4 |
| −1 2 1 | 2.9338 | 30.44 | 2 | 394.4 | 14.3 |
| 2 1 −2 | 2.9271 | 30.52 | 2 | 304.4 | 8.5 |
| 1 −2 3 | 2.9268 | 30.52 | 2 | 405.9 | 15.1 |
| 0 1 −5 | 2.8891 | 30.93 | 2 | 165.9 | 2.5 |
| 2 1 1 | 2.8860 | 30.96 | 2 | 354.0 | 11.1 |
| 1 2 −3 | 2.8724 | 31.11 | 2 | 471.7 | 19.5 |
| 0 2 −4 | 2.8575 | 31.28 | 2 | 310.2 | 8.4 |
| 1 2 1 | 2.8348 | 31.53 | 2 | 466.1 | 18.5 |
| 0 2 2 | 2.8344 | 31.54 | 2 | 346.4 | 10.2 |
| 0 0 5 | 2.8333 | 31.55 | 2 | 248.6 | 5.3 |
| 2 0 −3 | 2.8134 | 31.78 | 2 | 361.9 | 11.0 |
| −2 1 2 | 2.7734 | 32.25 | 2 | 369.5 | 11.1 |
| 2 0 3 | 2.7521 | 32.51 | 2 | 427.2 | 14.6 |
| 2 −1 3 | 2.7327 | 32.75 | 2 | 385.1 | 11.7 |
| 2 1 −3 | 2.7164 | 32.95 | 2 | 209.4 | 3.4 |
| 1 1 −5 | 2.6694 | 33.54 | 2 | 297.1 | 6.6 |
| −1 2 2 | 2.6635 | 33.62 | 2 | 249.7 | 4.6 |
| 2 1 2 | 2.6621 | 33.64 | 2 | 293.4 | 6.4 |
| 1 −2 4 | 2.6556 | 33.72 | 2 | 279.2 | 5.8 |
| 1 2 −4 | 2.6234 | 34.15 | 2 | 229.2 | 3.8 |
| 1 1 4 | 2.6161 | 34.25 | 2 | 292.6 | 6.1 |
| 1 2 2 | 2.5806 | 34.73 | 2 | 218.7 | 3.3 |
| 2 −2 1 | 2.5269 | 35.50 | 2 | 463.5 | 14.2 |
| 0 2 −5 | 2.5237 | 35.54 | 2 | 288.1 | 5.5 |
| −2 1 3 | 2.5069 | 35.79 | 2 | 190.7 | 2.4 |
| 0 2 3 | 2.5025 | 35.86 | 2 | 197.7 | 2.5 |
| 2 0 −4 | 2.4979 | 35.92 | 2 | 182.5 | 2.1 |
| 2 −2 0 | 2.4924 | 36.01 | 2 | 313.9 | 6.3 |
| 2 −2 2 | 2.4829 | 36.15 | 2 | 257.0 | 4.2 |
| 2 −1 4 | 2.4649 | 36.42 | 2 | 206.5 | 2.7 |
| 2 2 −1 | 2.4302 | 36.96 | 2 | 482.0 | 14.0 |
| 2 2 −2 | 2.4041 | 37.38 | 2 | 203.6 | 2.4 |
| 1 1 −6 | 2.2970 | 39.19 | 2 | 307.5 | 5.0 |
| 1 −3 2 | 2.2677 | 39.71 | 2 | 344.5 | 6.1 |
| 1 −3 1 | 2.2676 | 39.72 | 2 | 320.4 | 5.3 |
| 1 1 5 | 2.2554 | 39.94 | 2 | 357.5 | 6.5 |
| −2 1 4 | 2.2462 | 40.11 | 2 | 193.4 | 1.9 |
| 0 2 −6 | 2.2276 | 40.46 | 2 | 317.9 | 5.0 |
| 2 1 −5 | 2.2192 | 40.62 | 2 | 309.3 | 4.7 |
| 1 3 −2 | 2.2167 | 40.67 | 2 | 198.5 | 1.9 |
| 2 0 −5 | 2.2132 | 40.74 | 2 | 476.7 | 11.1 |
| 1 3 −1 | 2.2114 | 40.77 | 2 | 216.8 | 2.3 |
| 0 2 4 | 2.2094 | 40.81 | 2 | 405.7 | 8.0 |
| 3 −1 0 | 2.2072 | 40.85 | 2 | 213.3 | 2.2 |
| 3 −1 1 | 2.2005 | 40.98 | 2 | 278.4 | 3.7 |
| 2 2 −4 | 2.1805 | 41.37 | 2 | 250.4 | 2.9 |
| 2 1 4 | 2.1663 | 41.66 | 2 | 230.3 | 2.5 |
| 2 0 5 | 2.1635 | 41.72 | 2 | 408.9 | 7.7 |
| 3 1 −1 | 2.1585 | 41.82 | 2 | 401.9 | 7.4 |
| 3 1 0 | 2.1505 | 41.98 | 2 | 440.6 | 8.8 |
| 2 2 2 | 2.1417 | 42.16 | 2 | 224.0 | 2.3 |
| 1 2 −6 | 2.1157 | 42.70 | 2 | 379.2 | 6.3 |
| 0 1 −7 | 2.0893 | 43.27 | 2 | 221.0 | 2.1 |
| 1 2 4 | 2.0784 | 43.51 | 2 | 379.5 | 6.1 |
| −2 2 3 | 2.0678 | 43.74 | 2 | 409.3 | 7.0 |
| 2 −2 5 | 2.0464 | 44.22 | 2 | 379.5 | 5.8 |
| 2 2 −5 | 2.0248 | 44.72 | 2 | 344.5 | 4.7 |
| −2 1 5 | 2.0111 | 45.04 | 2 | 314.9 | 3.9 |
| −1 1 6 | 2.0094 | 45.08 | 2 | 425.5 | 7.0 |
| 1 −1 7 | 1.9934 | 45.47 | 2 | 353.4 | 4.8 |
| 2 1 −6 | 1.9930 | 45.47 | 2 | 240.1 | 2.2 |
| 1 −3 5 | 1.9835 | 45.70 | 2 | 400.3 | 6.0 |
| 2 2 3 | 1.9835 | 45.70 | 2 | 429.4 | 6.9 |
| −1 3 2 | 1.9828 | 45.72 | 2 | 407.7 | 6.2 |
| 2 −1 6 | 1.9770 | 45.86 | 2 | 292.6 | 3.2 |
| 1 3 −5 | 1.9597 | 46.29 | 2 | 310.6 | 3.5 |
| −3 1 3 | 1.9563 | 46.38 | 2 | 304.8 | 3.4 |
| 2 1 5 | 1.9461 | 46.63 | 2 | 268.3 | 2.6 |
| 1 3 2 | 1.9345 | 46.93 | 2 | 311.7 | 3.4 |
| 3 1 −4 | 1.9257 | 47.16 | 2 | 397.1 | 5.5 |
| 3 −1 4 | 1.9242 | 47.20 | 2 | 348.6 | 4.2 |
| −1 2 5 | 1.9067 | 47.66 | 2 | 233.6 | 1.9 |
| 1 −2 7 | 1.9009 | 47.81 | 2 | 253.9 | 2.2 |
| 1 2 −7 | 1.8986 | 47.87 | 2 | 264.5 | 2.4 |
| −2 2 4 | 1.8963 | 47.94 | 2 | 405.8 | 5.6 |
| 3 1 3 | 1.8872 | 48.18 | 2 | 369.8 | 4.6 |
| 2 −2 6 | 1.8757 | 48.50 | 2 | 433.9 | 6.2 |
| 1 2 5 | 1.8663 | 48.76 | 2 | 243.4 | 1.9 |
| 2 2 −6 | 1.8651 | 48.79 | 2 | 232.3 | 1.7 |
| 1 −3 6 | 1.8443 | 49.38 | 2 | 272.3 | 2.3 |
| 2 −1 7 | 1.7778 | 51.35 | 2 | 245.6 | 1.7 |
| 0 4 −3 | 1.7711 | 51.56 | 2 | 503.6 | 7.3 |
| 0 0 8 | 1.7708 | 51.57 | 2 | 461.1 | 6.1 |
| 0 4 −1 | 1.7674 | 51.68 | 2 | 489.5 | 6.8 |
| 2 0 7 | 1.7274 | 52.97 | 2 | 258.3 | 1.8 |
| 4 0 −1 | 1.7139 | 53.42 | 2 | 351.0 | 3.2 |
| 4 0 1 | 1.7044 | 53.74 | 2 | 385.6 | 3.9 |
| 3 −3 1 | 1.6827 | 54.49 | 2 | 316.6 | 2.5 |
| 3 −3 2 | 1.6806 | 54.56 | 2 | 310.9 | 2.4 |
| 0 4 −5 | 1.6729 | 54.83 | 2 | 394.6 | 3.9 |
| −4 1 1 | 1.6683 | 55.00 | 2 | 278.8 | 1.9 |
| 0 4 1 | 1.6636 | 55.17 | 2 | 380.3 | 3.5 |
| 4 −1 2 | 1.6564 | 55.43 | 2 | 277.7 | 1.9 |
| 3 −3 3 | 1.6553 | 55.47 | 2 | 282.1 | 1.9 |
| 4 0 −3 | 1.6297 | 56.41 | 2 | 337.8 | 2.7 |
| −3 3 1 | 1.6196 | 56.80 | 2 | 301.0 | 2.1 |
| 3 3 −1 | 1.6155 | 56.96 | 2 | 275.4 | 1.7 |
| 2 −4 2 | 1.6093 | 57.20 | 2 | 426.7 | 4.1 |
| 4 0 3 | 1.6056 | 57.34 | 2 | 342.8 | 2.6 |
| 4 −2 1 | 1.5747 | 58.57 | 2 | 431.0 | 4.0 |
| 0 0 9 | 1.5741 | 58.60 | 2 | 336.8 | 2.4 |
| 3 3 −4 | 1.5669 | 58.89 | 2 | 328.1 | 2.3 |
| 1 1 8 | 1.5660 | 58.93 | 2 | 286.2 | 1.7 |
| 2 4 −2 | 1.5588 | 59.23 | 2 | 534.2 | 6.0 |
| 4 2 −1 | 1.5273 | 60.58 | 2 | 350.8 | 2.4 |
| 0 4 −7 | 1.5149 | 61.12 | 2 | 382.3 | 2.8 |
| 0 4 3 | 1.5034 | 61.64 | 2 | 354.8 | 2.4 |
| −2 4 2 | 1.4669 | 63.35 | 2 | 343.8 | 2.1 |
| 2 −4 6 | 1.4634 | 63.52 | 2 | 373.8 | 2.5 |
| 4 0 5 | 1.4565 | 63.86 | 2 | 370.5 | 2.4 |
| −4 2 3 | 1.4483 | 64.26 | 2 | 406.5 | 2.9 |
| 2 4 −6 | 1.4362 | 64.87 | 2 | 446.7 | 3.4 |
| 4 −2 5 | 1.4297 | 65.20 | 2 | 443.1 | 3.3 |
| 2 4 2 | 1.4174 | 65.84 | 2 | 447.1 | 3.3 |
| 2 2 7 | 1.4164 | 65.89 | 2 | 365.1 | 2.2 |
| 4 0 −6 | 1.4067 | 66.40 | 2 | 335.3 | 1.8 |
| 4 2 −6 | 1.3582 | 69.10 | 2 | 432.1 | 2.8 |

### Limits

As a test, six supercells were drawn from the harmonic phonons' own distribution of displacements, with zero-point motion. This is the rms force that the harmonic constants miss in them, as a share of the whole, at the first of 100, 300 and 600 K where it passes 40%. A large share need not shift an element's mean frequency much.

| T (K) | All atoms of S27 | V | Sr | Po |
| --- | --- | --- | --- | --- |
| 300 | 37% | 42% | 36% | 33% |
| 600 | 50% | 56% | 49% | 46% |

Texture, absorption, anomalous scattering and diffuse scattering are left out. In S27 50% of the rms force at 600 K isn't harmonic, so its values at that temperature and above are rough. For V in S27 42% of the rms force isn't harmonic at 300 K, so that element's motion is rough from there. No separate long-range electric term is added to the phonons, so the splitting of longitudinal from transverse optical modes is missing at Γ and rough near it. No neutron scattering length is tabulated for Po in pymatgen, so there is no neutron pattern.

DFT did not finish relaxing S27, so its peaks' angles, and their shifts in PET-MAD's cell, are for a cell that isn't at DFT's minimum.

## Local structure and the atoms' vibrations of polymorph S27

The potential here is PET-MAD (pet-mad-s v1.6.0), an open one that learned r²SCAN and covers these elements. It has no spin–orbit coupling, and no bar covers that. Po is given a mass of 208.98, and the heat and damage of radioactive decay are left out.

Total scattering and X-ray absorption fine structure see distances between atoms, blurred by vibration. Neighbours tend to move together, so the blur is less than their separate motions would give. For two atoms joined by the unit vector d, the mean square relative displacement is σ² = d·U₁·d + d·U₂·d − 2⟨(d·u₁)(d·u₂)⟩, where U is an atom's own mean square displacement and the last term is summed over all the phonons with their phases.

### Polymorph S27

The phonons are PET-MAD's, from a supercell of 180 atoms and a mesh of 12×12×6 wave vectors. Distances are those of its static structure, with no thermal expansion.

#### Near contacts

Each row is a set of contacts that symmetry makes equal, in the first shell of its two elements. Two elements are listed if their shortest distance is within 1.25 times the larger of their nearest-neighbour distances. A shell ends at the widest gap in their distances that begins within 1.35 times the shortest. σ² is in Å². The last column is the share of the two atoms' separate motion at 300 K that their moving together removes.

| Pair | Length (Å) | In the primitive cell | σ² at 20 K | σ² at 100 K | σ² at 200 K | σ² at 300 K | σ² at 450 K | σ² at 600 K | Correlation |
| --- | --- | --- | --- | --- | --- | --- | --- | --- | --- |
| V–V | 2.104 | 1 | 0.0019 | 0.0019 | 0.0023 | 0.0029 | 0.0039 | 0.0050 | 91% |
| V–Po | 2.646 | 1 | 0.0018 | 0.0020 | 0.0029 | 0.0039 | 0.0057 | 0.0074 | 86% |
| V–Po | 2.647 | 1 | 0.0018 | 0.0021 | 0.0029 | 0.0040 | 0.0057 | 0.0075 | 86% |
| V–Po | 2.691 | 1 | 0.0019 | 0.0022 | 0.0033 | 0.0045 | 0.0066 | 0.0086 | 80% |
| V–Po | 2.749 | 1 | 0.0023 | 0.0031 | 0.0049 | 0.0070 | 0.0102 | 0.0135 | 70% |
| V–Po | 2.750 | 1 | 0.0023 | 0.0031 | 0.0049 | 0.0070 | 0.0102 | 0.0134 | 70% |
| V–Po | 2.792 | 1 | 0.0025 | 0.0035 | 0.0057 | 0.0081 | 0.0119 | 0.0158 | 66% |
| V–Po | 2.799 | 1 | 0.0030 | 0.0045 | 0.0077 | 0.0112 | 0.0165 | 0.0219 | 64% |
| V–Po | 2.800 | 1 | 0.0030 | 0.0047 | 0.0081 | 0.0118 | 0.0175 | 0.0231 | 61% |
| V–Po | 2.807 | 1 | 0.0026 | 0.0036 | 0.0058 | 0.0084 | 0.0123 | 0.0163 | 65% |
| V–Po | 2.808 | 1 | 0.0023 | 0.0030 | 0.0047 | 0.0067 | 0.0098 | 0.0130 | 73% |
| V–Po | 2.818 | 1 | 0.0024 | 0.0030 | 0.0048 | 0.0068 | 0.0100 | 0.0132 | 72% |
| V–Po | 2.861 | 1 | 0.0028 | 0.0041 | 0.0070 | 0.0100 | 0.0148 | 0.0196 | 70% |
| V–Po | 2.869 | 1 | 0.0025 | 0.0035 | 0.0058 | 0.0083 | 0.0122 | 0.0161 | 73% |
| V–Po | 2.870 | 1 | 0.0028 | 0.0043 | 0.0074 | 0.0107 | 0.0157 | 0.0209 | 68% |
| V–Po | 2.873 | 1 | 0.0026 | 0.0036 | 0.0060 | 0.0085 | 0.0125 | 0.0166 | 72% |
| V–Po | 2.880 | 1 | 0.0032 | 0.0049 | 0.0085 | 0.0124 | 0.0183 | 0.0243 | 55% |
| V–Po | 2.888 | 1 | 0.0028 | 0.0043 | 0.0073 | 0.0105 | 0.0155 | 0.0206 | 62% |
| V–Po | 2.897 | 1 | 0.0028 | 0.0043 | 0.0072 | 0.0104 | 0.0154 | 0.0204 | 62% |
| V–Po | 2.912 | 1 | 0.0029 | 0.0046 | 0.0080 | 0.0115 | 0.0170 | 0.0226 | 64% |
| V–Po | 2.914 | 1 | 0.0029 | 0.0048 | 0.0083 | 0.0121 | 0.0178 | 0.0237 | 62% |
| Sr–Po | 3.321 | 1 | 0.0026 | 0.0041 | 0.0073 | 0.0107 | 0.0158 | 0.0210 | 71% |
| Sr–Po | 3.341 | 1 | 0.0029 | 0.0050 | 0.0090 | 0.0133 | 0.0198 | 0.0263 | 74% |
| Sr–Po | 3.384 | 1 | 0.0028 | 0.0050 | 0.0090 | 0.0133 | 0.0197 | 0.0262 | 52% |
| Sr–Po | 3.430 | 1 | 0.0032 | 0.0062 | 0.0115 | 0.0169 | 0.0252 | 0.0335 | 49% |
| Sr–Po | 3.430 | 1 | 0.0029 | 0.0053 | 0.0097 | 0.0143 | 0.0212 | 0.0282 | 53% |
| Sr–Po | 3.432 | 1 | 0.0032 | 0.0062 | 0.0114 | 0.0169 | 0.0251 | 0.0334 | 49% |
| Sr–Po | 3.432 | 1 | 0.0029 | 0.0054 | 0.0098 | 0.0144 | 0.0214 | 0.0284 | 53% |
| Sr–Po | 3.442 | 1 | 0.0030 | 0.0056 | 0.0102 | 0.0150 | 0.0223 | 0.0297 | 55% |
| Sr–Po | 3.444 | 1 | 0.0030 | 0.0055 | 0.0101 | 0.0149 | 0.0222 | 0.0295 | 55% |
| Sr–Po | 3.450 | 1 | 0.0031 | 0.0060 | 0.0110 | 0.0163 | 0.0243 | 0.0323 | 50% |
| Sr–Po | 3.454 | 1 | 0.0034 | 0.0070 | 0.0131 | 0.0193 | 0.0288 | 0.0383 | 49% |
| Sr–Po | 3.466 | 1 | 0.0035 | 0.0072 | 0.0134 | 0.0199 | 0.0296 | 0.0394 | 48% |
| Sr–Po | 3.489 | 1 | 0.0032 | 0.0065 | 0.0121 | 0.0179 | 0.0267 | 0.0355 | 46% |
| Sr–Po | 3.502 | 1 | 0.0032 | 0.0063 | 0.0117 | 0.0172 | 0.0257 | 0.0342 | 40% |
| Sr–Po | 3.519 | 1 | 0.0035 | 0.0073 | 0.0136 | 0.0201 | 0.0300 | 0.0399 | 45% |
| Sr–Po | 3.519 | 1 | 0.0037 | 0.0078 | 0.0147 | 0.0218 | 0.0325 | 0.0432 | 46% |
| Sr–Po | 3.524 | 1 | 0.0035 | 0.0073 | 0.0137 | 0.0203 | 0.0303 | 0.0403 | 45% |
| Sr–Po | 3.526 | 1 | 0.0033 | 0.0066 | 0.0123 | 0.0181 | 0.0270 | 0.0359 | 47% |
| Sr–Po | 3.527 | 1 | 0.0042 | 0.0095 | 0.0180 | 0.0268 | 0.0400 | 0.0532 | 45% |
| Sr–Po | 3.527 | 1 | 0.0037 | 0.0080 | 0.0150 | 0.0222 | 0.0331 | 0.0441 | 45% |
| Sr–Po | 3.536 | 1 | 0.0041 | 0.0092 | 0.0173 | 0.0257 | 0.0384 | 0.0512 | 41% |
| Sr–Po | 3.537 | 1 | 0.0041 | 0.0092 | 0.0174 | 0.0259 | 0.0386 | 0.0514 | 41% |
| Sr–Po | 3.550 | 1 | 0.0043 | 0.0102 | 0.0195 | 0.0290 | 0.0433 | 0.0576 | 40% |
| Sr–Po | 3.553 | 1 | 0.0034 | 0.0070 | 0.0131 | 0.0194 | 0.0290 | 0.0386 | 44% |
| Sr–Po | 3.593 | 1 | 0.0034 | 0.0073 | 0.0136 | 0.0201 | 0.0299 | 0.0398 | 42% |
| Sr–Po | 3.599 | 1 | 0.0034 | 0.0074 | 0.0138 | 0.0205 | 0.0305 | 0.0406 | 41% |
| Po–Po | 3.088 | 1 | 0.0018 | 0.0033 | 0.0060 | 0.0088 | 0.0131 | 0.0175 | 66% |
| Po–Po | 3.133 | 1 | 0.0019 | 0.0036 | 0.0067 | 0.0099 | 0.0148 | 0.0197 | 68% |
| Po–Po | 3.167 | 1 | 0.0026 | 0.0064 | 0.0122 | 0.0181 | 0.0271 | 0.0361 | 67% |

Where a shell is narrow, a measurement sees its thermal σ² and the static variance of its lengths added together. By kind, and split at any gap of over 0.2 Å, these are:

| Pair | Contacts in the primitive cell | Mean length (Å) | Static variance (Å²) | Thermal σ² at 20 K (Å²) | At 300 K | Range of lengths (Å) | Range of σ² at 300 K |
| --- | --- | --- | --- | --- | --- | --- | --- |
| V–V | 1 | 2.104 | 0.0000 | 0.0019 | 0.0029 | 2.104 to 2.104 | 0.0029 to 0.0029 |
| V–Po | 20 | 2.814 | 0.0064 | 0.0026 | 0.0087 | 2.646 to 2.914 | 0.0039 to 0.0124 |
| Sr–Po | 26 | 3.482 | 0.0047 | 0.0034 | 0.0188 | 3.321 to 3.599 | 0.0107 to 0.0290 |
| Po–Po | 3 | 3.129 | 0.0010 | 0.0021 | 0.0123 | 3.088 to 3.167 | 0.0088 to 0.0181 |

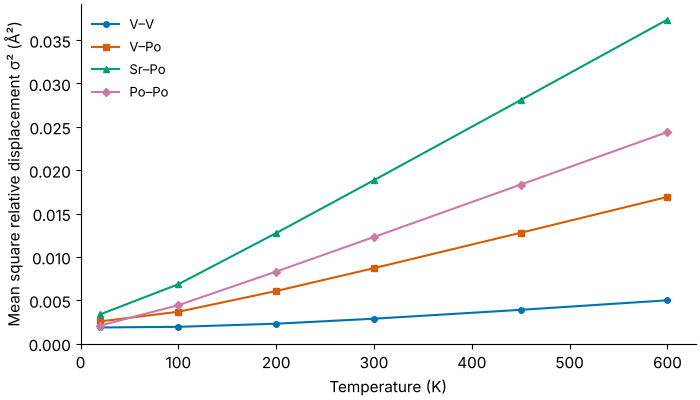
The mean σ² of each kind of near contact in S27. A stiff bond has a small value that rises slowly.

#### Pair distribution

Every pair within 13.5 Å adds a Gaussian of variance σ² at its distance. With ρᵢⱼ(r) the pairs of two elements per Å and per atom, each counted from both of its atoms, ρ the atoms per Å³ and w an element's weight, G(r) = Σ wᵢ·wⱼ·ρᵢⱼ(r)/(⟨w⟩²·r) − 4πr·ρ. Here ρ = 1/33.598. For X-rays w is taken as the atomic number. At 300 K, in 1/Å²:

| r (Å) | X-rays |
| --- | --- |
| 1.20 | −0.45 |
| 1.30 | −0.49 |
| 1.40 | −0.52 |
| 1.50 | −0.56 |
| 1.60 | −0.60 |
| 1.70 | −0.64 |
| 1.80 | −0.67 |
| 1.90 | −0.71 |
| 2.00 | −0.74 |
| 2.10 | −0.74 |
| 2.20 | −0.81 |
| 2.30 | −0.85 |
| 2.40 | −0.87 |
| 2.50 | −0.88 |
| 2.60 | −0.62 |
| 2.70 | −0.20 |
| 2.80 | 0.07 |
| 2.90 | −0.10 |
| 3.00 | −0.40 |
| 3.10 | −0.39 |
| 3.20 | −0.34 |
| 3.30 | 0.09 |
| 3.40 | 0.87 |
| 3.50 | 1.29 |
| 3.60 | 1.20 |
| 3.70 | 1.00 |
| 3.80 | 0.71 |
| 3.90 | 0.46 |
| 4.00 | 0.45 |
| 4.10 | 0.45 |
| 4.20 | 0.29 |
| 4.30 | 0.09 |
| 4.40 | 0.10 |
| 4.50 | 0.37 |
| 4.60 | 0.66 |
| 4.70 | 0.67 |
| 4.80 | 0.50 |
| 4.90 | 0.22 |
| 5.00 | −0.20 |
| 5.10 | −0.67 |
| 5.20 | −1.04 |
| 5.30 | −1.17 |
| 5.40 | −1.01 |
| 5.50 | −0.65 |
| 5.60 | −0.31 |
| 5.70 | −0.12 |
| 5.80 | −0.05 |
| 5.90 | −0.06 |
| 6.00 | −0.17 |
| 6.10 | −0.35 |
| 6.20 | −0.48 |
| 6.30 | −0.45 |
| 6.40 | −0.23 |
| 6.50 | 0.04 |
| 6.60 | 0.27 |
| 6.70 | 0.63 |
| 6.80 | 1.13 |
| 6.90 | 1.42 |
| 7.00 | 1.22 |
| 7.10 | 0.65 |
| 7.20 | 0.03 |
| 7.30 | −0.38 |
| 7.40 | −0.52 |
| 7.50 | −0.48 |
| 7.60 | −0.39 |
| 7.70 | −0.33 |
| 7.80 | −0.33 |
| 7.90 | −0.34 |
| 8.00 | −0.26 |

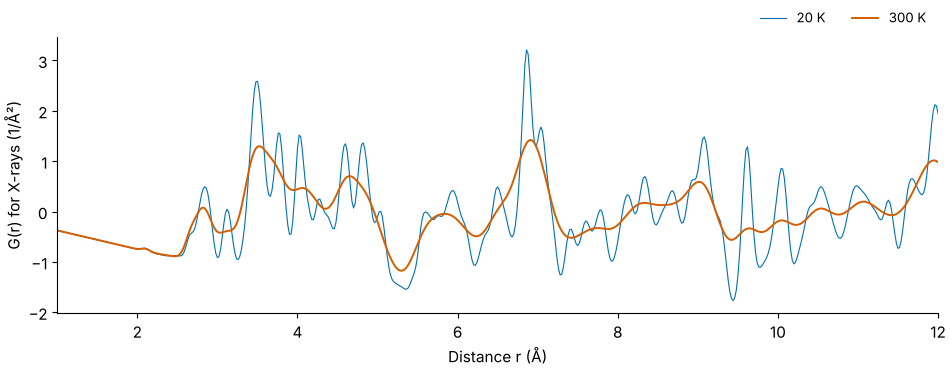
The reduced pair distribution function of S27 at 20 and 300 K, weighted for X-rays. The peaks' widths come from harmonic vibration alone, with no instrument's blur.

#### Kinetic energies and isotopes

An atom's kinetic energy K is half of its share of every mode's energy, and its mean force constant is its mass times its mean square angular frequency. K exceeds the classical 3kT/2 by an amount that, when hot, goes as the force constant over the mass, so among one element's sites the stiffest draws the heavy isotopes most. Modes too soft to count elsewhere are given their classical energy here. For a nominal isotope one unit heavier than the element's mean mass m, whether or not it has one, ln β = (K/kT − 3/2)/(m + 1), to first order in the mass. For the first site below at 300 K that is (42.192/25.852 − 1.5)/(50.94 + 1) = 2.54×10⁻³. Between two phases at equilibrium the difference of their 1000 ln β is the vibrational part of the fractionation, per thousand. In the heaviest elements the nucleus's size matters more.

| Element | Atoms | Nearest neighbour (Å) | K at 20 K (meV) | K at 300 K | K at 600 K | Force constant (N/m) | 1000 ln β at 300 K | At 600 K |
| --- | --- | --- | --- | --- | --- | --- | --- | --- |
| V | 1 | 2.646 | 19.064 | 42.192 | 79.291 | 141 | 2.54 | 0.65 |
| V | 1 | 2.104 | 18.150 | 42.085 | 79.247 | 138 | 2.46 | 0.63 |
| V | 1 | 2.104 | 18.279 | 42.128 | 79.269 | 139 | 2.49 | 0.64 |
| V | 1 | 2.502 | 16.287 | 41.181 | 78.771 | 98 | 1.79 | 0.45 |
| Sr | 1 | 3.384 | 8.430 | 39.426 | 77.881 | 45 | 0.28 | 0.07 |
| Sr | 1 | 3.321 | 8.326 | 39.423 | 77.880 | 45 | 0.28 | 0.07 |
| Sr | 1 | 3.341 | 7.542 | 39.309 | 77.822 | 37 | 0.23 | 0.06 |
| Sr | 1 | 3.454 | 7.735 | 39.320 | 77.828 | 38 | 0.24 | 0.06 |
| Po | 1 | 2.749 | 6.773 | 39.236 | 77.786 | 76 | not calculated | not calculated |
| Po | 1 | 2.799 | 6.617 | 39.215 | 77.775 | 73 | not calculated | not calculated |
| Po | 1 | 2.792 | 6.987 | 39.252 | 77.794 | 79 | not calculated | not calculated |
| Po | 1 | 2.880 | 6.350 | 39.144 | 77.739 | 61 | not calculated | not calculated |
| Po | 1 | 2.646 | 6.802 | 39.289 | 77.813 | 86 | not calculated | not calculated |
| Po | 1 | 2.647 | 6.793 | 39.288 | 77.813 | 85 | not calculated | not calculated |
| Po | 1 | 2.807 | 6.945 | 39.245 | 77.790 | 78 | not calculated | not calculated |
| Po | 1 | 3.321 | 5.728 | 39.072 | 77.703 | 49 | not calculated | not calculated |
| Po | 1 | 2.800 | 6.556 | 39.203 | 77.769 | 71 | not calculated | not calculated |
| Po | 1 | 2.750 | 6.724 | 39.231 | 77.784 | 75 | not calculated | not calculated |
| Po | 1 | 2.691 | 6.932 | 39.264 | 77.800 | 81 | not calculated | not calculated |
| Po | 1 | 3.341 | 5.617 | 39.057 | 77.696 | 46 | not calculated | not calculated |

### Limits

As a test, six supercells were drawn from the harmonic phonons' own distribution of displacements, with zero-point motion. This is the rms force that the harmonic constants miss in them, as a share of the whole, at the first of 100, 300 and 600 K where it passes 40%. A large share need not shift an element's mean frequency much.

| T (K) | All atoms of S27 | V | Sr | Po |
| --- | --- | --- | --- | --- |
| 300 | 37% | 42% | 36% | 33% |
| 600 | 50% | 56% | 49% | 46% |

The motion is harmonic, so the peaks are symmetric. These values have no error bar of their own. The potential has no spins, so magnetic order, its heat capacity and its coupling to the lattice are left out. In S27 50% of the rms force at 600 K isn't harmonic, so its values at that temperature and above are rough. For V in S27 42% of the rms force isn't harmonic at 300 K, so that element's motion is rough from there. No separate long-range electric term is added to the phonons, so the splitting of longitudinal from transverse optical modes is missing at Γ and rough near it. The list of V–V contacts stops at a gap after 2.104 Å. The next, at 2.502 Å, is still a close one, so the count doesn't give the coordination number. No neutron scattering length is tabulated for Po in pymatgen, so no G(r) is given for neutrons.
